# Simulated properties of La2Cr5O18, polymorph S5

The nominal charges in La2Cr5O18 are La +3, Cr +6 and O -2. A structure search gave the polymorphs and their orderings their names. “The learned potential” is the interatomic potential of that search. Our DFT code, like VASP, is a plane-wave DFT code. These logs supplement a report on the compound, whose other calculations supply the inputs that aren't derived here.

S5, an ordered state, as partly relaxed in r²SCAN+rVV10 with no U, in fractional coordinates:
P1; a 8.936, b 8.978, c 10.591, α 72.1, β 68.9, γ 86.0
La 0.756 0.094 0.100
La 0.184 0.720 0.611
La 0.701 0.175 0.652
La 0.087 0.757 0.174
Cr 0.505 0.699 0.237
Cr 0.361 0.166 0.026
Cr 0.701 0.482 0.383
Cr 0.136 0.376 0.469
Cr 0.004 0.016 0.827
Cr 0.457 0.763 0.810
Cr 0.426 0.135 0.449
Cr 0.739 0.501 0.817
Cr 0.106 0.421 0.000
Cr 0.973 0.977 0.383
O 0.813 0.637 0.344
O 0.983 0.279 0.033
O 0.827 0.101 0.843
O 0.601 0.521 0.260
O 0.372 0.696 0.169
O 0.314 0.989 0.475
O 0.139 0.475 0.573
O 0.089 0.127 0.323
O 0.574 0.442 0.543
O 0.595 0.147 0.319
O 0.422 0.721 0.392
O 0.177 0.512 0.832
O 0.080 0.815 0.407
O 0.804 0.329 0.381
O 0.640 0.837 0.136
O 0.467 0.115 0.126
O 0.264 0.337 0.052
O 0.978 0.924 0.998
O 0.888 0.622 0.768
O 0.998 0.239 0.553
O 0.903 0.964 0.259
O 0.555 0.592 0.853
O 0.429 0.778 0.665
O 0.237 0.023 0.063
O 0.019 0.540 0.089
O 0.146 0.143 0.764
O 0.765 0.423 0.693
O 0.476 0.209 0.862
O 0.284 0.752 0.935
O 0.103 0.492 0.334
O 0.038 0.895 0.733
O 0.725 0.366 0.963
O 0.565 0.909 0.795
O 0.467 0.123 0.588
O 0.326 0.305 0.407
O 0.829 0.982 0.530
La has 8 or 9 O at 2.36–2.69 Å; Cr has 4 O at 1.58–1.77 Å.
By those neighbours, the La polyhedra share corners and edges with one another and form isolated groups; the Cr polyhedra share corners with one another and form isolated groups. All the bonds between cations and anions together form a three-dimensional network.

A calculation below may use another cell or other axes, or relax the structure again.

## Charges and bonding of La2Cr5O18 in polymorph S5

It is one ordered structure, in space group P1.

Bader's analysis divides space at the surfaces across which the electron density has no gradient, so that each nucleus has a basin. The basins were found in the density of all electrons, rebuilt from the projector-augmented waves, with the weights of Yu and Trinkle in critic2. The smooth valence density was then added up in them, since a grid can't resolve the cusps at the nuclei.

The cell has 50 atoms, and these vectors in Å, which fix the axes x, y and z and all fractional coordinates: a₁ = (8.9363, 0.0004, 0.0304); a₂ = (0.6183, 8.9570, -0.0173); a₃ = (3.7874, 3.0169, 9.4196). The density is that of r²SCAN+rVV10 in VASP at 600 eV, on a 2×2×2 mesh of k-points, and is tabulated on a grid of 128×144×160 points.

```
       N       E                     dE             d eps       ncg     rms          rms(c)
DAV:   1    -0.613723833710E+03   -0.61372E+03   -0.51076E+01  7504   0.673E+01    0.329E+01
DAV:   2    -0.633097679552E+03   -0.19374E+02   -0.62963E+01  6328   0.207E+02    0.403E+01
DAV:   3    -0.601861812891E+03    0.31236E+02   -0.15033E+01  5408   0.121E+02    0.836E+00
DAV:   4    -0.602251166410E+03   -0.38935E+00   -0.12662E+01  7808   0.333E+01    0.413E+00
DAV:   5    -0.602338092814E+03   -0.86926E-01   -0.28526E+00  7760   0.179E+01    0.197E+00
DAV:   6    -0.602373167036E+03   -0.35074E-01   -0.76140E-01  7856   0.942E+00    0.103E+00
DAV:   7    -0.602388481399E+03   -0.15314E-01   -0.26188E-01  7744   0.534E+00    0.782E-01
DAV:   8    -0.602392804427E+03   -0.43230E-02   -0.11339E-01  7760   0.326E+00    0.541E-01
DAV:   9    -0.602394436728E+03   -0.16323E-02   -0.58617E-02  7896   0.216E+00    0.318E-01
DAV:  10    -0.602396232661E+03   -0.17959E-02   -0.25855E-02  7936   0.157E+00    0.251E-01
DAV:  11    -0.602397381682E+03   -0.11490E-02   -0.11365E-02  7936   0.105E+00    0.318E-01
DAV:  12    -0.602397870040E+03   -0.48836E-03   -0.54442E-03  7936   0.616E-01    0.288E-01
DAV:  13    -0.602398047258E+03   -0.17722E-03   -0.27249E-03  7152   0.447E-01    0.124E-01
DAV:  14    -0.602398244192E+03   -0.19693E-03   -0.25802E-03  7408   0.412E-01    0.121E-01
DAV:  15    -0.602398281632E+03   -0.37440E-04   -0.10893E-03  6176   0.306E-01    0.545E-02
DAV:  16    -0.602398297785E+03   -0.16154E-04   -0.46634E-04  5832   0.189E-01    0.823E-02
DAV:  17    -0.602398319766E+03   -0.21980E-04   -0.24364E-04  5776   0.137E-01    0.788E-02
DAV:  18    -0.602398326120E+03   -0.63540E-05   -0.12333E-04  5200   0.107E-01
   1 F= -.60239833E+03 E0= -.60239833E+03  d E =-.684933E-18
```

This is critic2's table, with the atoms in order of atomic number. Volumes are in bohr³, each of 0.14818 Å³. The last column has the valence electrons in each basin, and the columns cp, ncp and mult, which label the sites, aren't used. Nor are Pop and Lap, the sums of the whole density and its Laplacian, which the cusps spoil.

```
* Integrated atomic properties
# Integrable properties 1 to 4
# Id   cp   ncp   Name  Z   mult     Volume            Pop             Lap          electrons
  1    1    1      O    8   --   1.19632507E+02  8.87980841E+00 -1.94340196E-01  6.85008056E+00
  2    2    2      O    8   --   1.10561503E+02  8.84812726E+00  4.94655877E-01  6.83382619E+00
  3    3    3      O    8   --   1.04625026E+02  9.01010829E+00 -7.82399858E-01  7.01790762E+00
  4    4    4      O    8   --   1.20333100E+02  8.94114195E+00  1.30639370E-01  6.92629517E+00
  5    5    5      O    8   --   1.19667026E+02  8.82004409E+00  2.35956863E+00  6.82471839E+00
  6    6    6      O    8   --   1.03059845E+02  8.78920981E+00  1.89261949E-01  6.80167767E+00
  7    7    7      O    8   --   1.14310879E+02  8.82421425E+00  3.64408564E-01  6.85391329E+00
  8    8    8      O    8   --   1.07391919E+02  8.67441562E+00 -1.21385326E-01  6.69608433E+00
  9    9    9      O    8   --   1.22754563E+02  8.74743871E+00  1.55380565E-01  6.77655899E+00
  10   10   10     O    8   --   1.15396877E+02  8.94076781E+00 -8.13157845E-01  6.87060075E+00
  11   11   11     O    8   --   1.13496324E+02  8.86601116E+00  1.19011260E-01  6.83703762E+00
  12   12   12     O    8   --   1.19788103E+02  8.85700268E+00 -1.71350102E-01  6.85059070E+00
  13   13   13     O    8   --   1.13105195E+02  9.00193655E+00  1.90960608E+01  7.02743629E+00
  14   14   14     O    8   --   1.03016090E+02  8.82575961E+00  2.40890669E-01  6.78990420E+00
  15   15   15     O    8   --   1.24178999E+02  8.84897225E+00  5.20697684E-02  6.85541785E+00
  16   16   16     O    8   --   1.12134520E+02  8.82012820E+00  6.22304671E-01  6.82804517E+00
  17   17   17     O    8   --   1.14003836E+02  8.89814942E+00  4.33732008E-01  6.91318194E+00
  18   18   18     O    8   --   1.01232183E+02  9.02529807E+00 -8.55318170E-02  7.00540578E+00
  19   19   19     O    8   --   1.28854717E+02  8.77884180E+00 -1.00668757E-01  6.81050093E+00
  20   20   20     O    8   --   9.18415226E+01  8.78713280E+00 -1.15764847E-01  6.81293939E+00
  21   21   21     O    8   --   1.03897259E+02  8.99918501E+00  1.62205563E-01  7.02321559E+00
  22   22   22     O    8   --   1.24037273E+02  8.93589512E+00 -7.74113643E-02  6.94880904E+00
  23   23   23     O    8   --   1.24712614E+02  8.85183747E+00 -2.76035016E+00  6.82686020E+00
  24   24   24     O    8   --   1.06857510E+02  8.79261231E+00 -1.95547566E-02  6.81974007E+00
  25   25   25     O    8   --   1.19411798E+02  8.79916073E+00 -1.98420377E-01  6.82571218E+00
  26   26   26     O    8   --   1.24051946E+02  8.67591233E+00  2.64501337E-01  6.68895252E+00
  27   27   27     O    8   --   1.09961303E+02  8.89884379E+00  7.71694616E-01  6.82060333E+00
  28   28   28     O    8   --   1.16535911E+02  8.94436353E+00 -7.37503895E-01  6.84172392E+00
  29   29   29     O    8   --   1.05623718E+02  8.82575190E+00  5.81633932E-01  6.84897036E+00
  30   30   30     O    8   --   1.03832579E+02  8.80005082E+00 -1.45973969E-01  6.81111252E+00
  31   31   31     O    8   --   1.17184864E+02  8.96267530E+00 -4.95890336E-01  6.92750911E+00
  32   32   32     O    8   --   1.21157204E+02  8.86138001E+00 -2.60497838E-01  6.84298676E+00
  33   33   33     O    8   --   1.20681742E+02  8.83320227E+00 -8.15553307E-02  6.82623126E+00
  34   34   34     O    8   --   1.04544820E+02  8.82488857E+00 -6.31126989E-01  6.81113733E+00
  35   35   35     O    8   --   1.10318065E+02  8.98133569E+00  1.14412009E-02  6.93098443E+00
  36   36   36     O    8   --   1.22586418E+02  8.91107830E+00  1.45109410E+00  6.90509718E+00
  37   37   37     Cr   24  --   5.11942651E+01  2.11255885E+01 -1.58961993E+00  1.18429512E+01
  38   38   38     Cr   24  --   5.04189296E+01  2.25636209E+01  1.50464346E+00  1.18313579E+01
  39   39   39     Cr   24  --   4.93492694E+01  2.12305304E+01  7.59951509E-02  1.18757242E+01
  40   40   40     Cr   24  --   4.92665082E+01  2.12002537E+01 -1.31596892E-01  1.18231429E+01
  41   41   41     Cr   24  --   4.98422376E+01  2.09500839E+01 -2.60383820E-01  1.18578725E+01
  42   42   42     Cr   24  --   5.11191707E+01  2.12036728E+01  2.73152234E+00  1.18262627E+01
  43   43   43     Cr   24  --   4.99981500E+01  2.08710675E+01  1.06346117E+00  1.18263792E+01
  44   44   44     Cr   24  --   5.28535173E+01  2.10073338E+01 -3.78344867E-01  1.18332814E+01
  45   45   45     Cr   24  --   5.08593015E+01  2.10057249E+01  1.05357653E-01  1.18285138E+01
  46   46   46     Cr   24  --   5.06878571E+01  2.10167423E+01 -5.92024328E-01  1.18648407E+01
  47   47   47     La   57  --   1.22287263E+02  5.34537655E+01 -1.74082132E+00  8.69267798E+00
  48   48   48     La   57  --   1.23981459E+02  5.23169046E+01  2.17862067E+00  8.65929998E+00
  49   49   49     La   57  --   1.18664741E+02  5.29911744E+01  1.22265143E-01  8.67810322E+00
  50   50   50     La   57  --   1.19274525E+02  6.32212190E+01 -2.27967455E+01  8.67782689E+00
------------------------------------------------------------------------------------------------
  Sum                            5.08457695E+03  7.53240364E+02 -1.18234311E-11  4.00000003E+02
```

critic2 took 18.4 s, reading the grids included, with 16 threads (AMD EPYC).

The basins hold 400.000 of the cell's 400 valence electrons, and fill 753.46 of its 753.46 Å³. An atom's charge is the valence count that the calculation gives it, less the electrons N in its basin. Its radius is that of a sphere of the basin's volume.

| Site | Atoms | Fractional position | Valence | N | Charge (e) | Volume (Å³) | Radius (Å) |
| --- | --- | --- | --- | --- | --- | --- | --- |
| La1 | 1 | 0.756 0.094 0.100 | 11 | 8.693 | +2.307 | 18.12 | 1.63 |
| La2 | 1 | 0.184 0.720 0.611 | 11 | 8.659 | +2.341 | 18.37 | 1.64 |
| La3 | 1 | 0.701 0.175 0.652 | 11 | 8.678 | +2.322 | 17.58 | 1.61 |
| La4 | 1 | 0.087 0.757 0.174 | 11 | 8.678 | +2.322 | 17.67 | 1.62 |
| Cr1 | 1 | 0.505 0.699 0.237 | 14 | 11.843 | +2.157 | 7.59 | 1.22 |
| Cr2 | 1 | 0.361 0.166 0.026 | 14 | 11.831 | +2.169 | 7.47 | 1.21 |
| Cr3 | 1 | 0.701 0.482 0.383 | 14 | 11.876 | +2.124 | 7.31 | 1.20 |
| Cr4 | 1 | 0.136 0.376 0.469 | 14 | 11.823 | +2.177 | 7.30 | 1.20 |
| Cr5 | 1 | 0.004 0.016 0.827 | 14 | 11.858 | +2.142 | 7.39 | 1.21 |
| Cr6 | 1 | 0.457 0.763 0.810 | 14 | 11.826 | +2.174 | 7.58 | 1.22 |
| Cr7 | 1 | 0.426 0.135 0.449 | 14 | 11.826 | +2.174 | 7.41 | 1.21 |
| Cr8 | 1 | 0.739 0.501 0.817 | 14 | 11.833 | +2.167 | 7.83 | 1.23 |
| Cr9 | 1 | 0.106 0.421 0.000 | 14 | 11.829 | +2.171 | 7.54 | 1.22 |
| Cr10 | 1 | 0.973 0.977 0.383 | 14 | 11.865 | +2.135 | 7.51 | 1.21 |
| O1 | 1 | 0.813 0.637 0.344 | 6 | 6.850 | -0.850 | 17.73 | 1.62 |
| O2 | 1 | 0.983 0.280 0.033 | 6 | 6.834 | -0.834 | 16.38 | 1.58 |
| O3 | 1 | 0.827 0.101 0.843 | 6 | 7.018 | -1.018 | 15.50 | 1.55 |
| O4 | 1 | 0.601 0.521 0.260 | 6 | 6.926 | -0.926 | 17.83 | 1.62 |
| O5 | 1 | 0.372 0.696 0.169 | 6 | 6.825 | -0.825 | 17.73 | 1.62 |
| O6 | 1 | 0.314 0.989 0.475 | 6 | 6.802 | -0.802 | 15.27 | 1.54 |
| O7 | 1 | 0.139 0.475 0.573 | 6 | 6.854 | -0.854 | 16.94 | 1.59 |
| O8 | 1 | 0.089 0.127 0.323 | 6 | 6.696 | -0.696 | 15.91 | 1.56 |
| O9 | 1 | 0.574 0.442 0.543 | 6 | 6.777 | -0.777 | 18.19 | 1.63 |
| O10 | 1 | 0.595 0.147 0.319 | 6 | 6.871 | -0.871 | 17.10 | 1.60 |
| O11 | 1 | 0.422 0.721 0.392 | 6 | 6.837 | -0.837 | 16.82 | 1.59 |
| O12 | 1 | 0.177 0.512 0.832 | 6 | 6.851 | -0.851 | 17.75 | 1.62 |
| O13 | 1 | 0.080 0.815 0.407 | 6 | 7.027 | -1.027 | 16.76 | 1.59 |
| O14 | 1 | 0.804 0.329 0.381 | 6 | 6.790 | -0.790 | 15.27 | 1.54 |
| O15 | 1 | 0.640 0.838 0.136 | 6 | 6.855 | -0.855 | 18.40 | 1.64 |
| O16 | 1 | 0.467 0.115 0.126 | 6 | 6.828 | -0.828 | 16.62 | 1.58 |
| O17 | 1 | 0.264 0.337 0.052 | 6 | 6.913 | -0.913 | 16.89 | 1.59 |
| O18 | 1 | 0.978 0.924 0.998 | 6 | 7.005 | -1.005 | 15.00 | 1.53 |
| O19 | 1 | 0.888 0.622 0.768 | 6 | 6.811 | -0.811 | 19.09 | 1.66 |
| O20 | 1 | 0.998 0.239 0.553 | 6 | 6.813 | -0.813 | 13.61 | 1.48 |
| O21 | 1 | 0.903 0.964 0.259 | 6 | 7.023 | -1.023 | 15.40 | 1.54 |
| O22 | 1 | 0.555 0.592 0.853 | 6 | 6.949 | -0.949 | 18.38 | 1.64 |
| O23 | 1 | 0.429 0.778 0.665 | 6 | 6.827 | -0.827 | 18.48 | 1.64 |
| O24 | 1 | 0.237 0.023 0.063 | 6 | 6.820 | -0.820 | 15.83 | 1.56 |
| O25 | 1 | 0.019 0.540 0.089 | 6 | 6.826 | -0.826 | 17.70 | 1.62 |
| O26 | 1 | 0.146 0.143 0.764 | 6 | 6.689 | -0.689 | 18.38 | 1.64 |
| O27 | 1 | 0.765 0.423 0.693 | 6 | 6.821 | -0.821 | 16.29 | 1.57 |
| O28 | 1 | 0.476 0.209 0.862 | 6 | 6.842 | -0.842 | 17.27 | 1.60 |
| O29 | 1 | 0.284 0.752 0.935 | 6 | 6.849 | -0.849 | 15.65 | 1.55 |
| O30 | 1 | 0.103 0.492 0.334 | 6 | 6.811 | -0.811 | 15.39 | 1.54 |
| O31 | 1 | 0.038 0.895 0.733 | 6 | 6.928 | -0.928 | 17.37 | 1.61 |
| O32 | 1 | 0.725 0.366 0.963 | 6 | 6.843 | -0.843 | 17.95 | 1.62 |
| O33 | 1 | 0.565 0.909 0.795 | 6 | 6.826 | -0.826 | 17.88 | 1.62 |
| O34 | 1 | 0.467 0.123 0.588 | 6 | 6.811 | -0.811 | 15.49 | 1.55 |
| O35 | 1 | 0.326 0.305 0.407 | 6 | 6.931 | -0.931 | 16.35 | 1.57 |
| O36 | 1 | 0.829 0.982 0.530 | 6 | 6.905 | -0.905 | 18.17 | 1.63 |

For an error bar the charges were found again in r²SCAN with lighter settings: 500 eV, a 2×2×2 mesh, a grid of 108×108×128 points and no rVV10.

```
* Integrated atomic properties
# Integrable properties 1 to 4
# Id   cp   ncp   Name  Z   mult     Volume            Pop             Lap          electrons
  1    1    1      O    8   --   1.19720736E+02  8.89780947E+00  1.23842758E+00  6.84494369E+00
  2    2    2      O    8   --   1.10481727E+02  8.83268829E+00 -2.36691368E-01  6.82871104E+00
  3    3    3      O    8   --   1.04941478E+02  9.07771889E+00 -2.25356304E+00  7.01334732E+00
  4    4    4      O    8   --   1.19727149E+02  8.91048249E+00 -3.28174469E+00  6.91783907E+00
  5    5    5      O    8   --   1.20169688E+02  8.82795857E+00  3.11328974E-01  6.82022381E+00
  6    6    6      O    8   --   1.02546945E+02  8.86559666E+00 -9.20444536E-02  6.79426564E+00
  7    7    7      O    8   --   1.13572243E+02  8.81530880E+00 -6.65342580E+00  6.84688642E+00
  8    8    8      O    8   --   1.07305194E+02  8.65478210E+00  4.67519680E-02  6.68955887E+00
  9    9    9      O    8   --   1.22666610E+02  8.75088087E+00 -1.06153501E+00  6.77002499E+00
  10   10   10     O    8   --   1.15536194E+02  8.92391388E+00 -3.39944429E-01  6.86428397E+00
  11   11   11     O    8   --   1.13396294E+02  8.82251946E+00  3.60692851E-02  6.83159042E+00
  12   12   12     O    8   --   1.19754594E+02  8.80247219E+00  2.16540751E+00  6.84456048E+00
  13   13   13     O    8   --   1.12837089E+02  9.08084518E+00  4.37897235E+00  7.02185289E+00
  14   14   14     O    8   --   1.02819300E+02  8.73868115E+00 -4.53566766E-01  6.78331181E+00
  15   15   15     O    8   --   1.23800424E+02  8.78800230E+00 -4.65645476E-02  6.84801161E+00
  16   16   16     O    8   --   1.12420898E+02  8.75023345E+00  2.34861810E-01  6.82356567E+00
  17   17   17     O    8   --   1.13858758E+02  8.82827019E+00  9.34237750E-01  6.90544963E+00
  18   18   18     O    8   --   1.01236500E+02  8.95244111E+00 -3.64759479E-01  6.99997334E+00
  19   19   19     O    8   --   1.28729385E+02  8.82577856E+00 -1.36358486E-01  6.80529823E+00
  20   20   20     O    8   --   9.18006689E+01  8.79718716E+00 -1.61655850E+00  6.80743260E+00
  21   21   21     O    8   --   1.03590185E+02  9.00152002E+00 -1.36305633E+00  7.01776500E+00
  22   22   22     O    8   --   1.23389669E+02  9.18335324E+00 -4.27881929E-01  6.94042465E+00
  23   23   23     O    8   --   1.24659250E+02  8.86575519E+00  6.63987676E+00  6.82170442E+00
  24   24   24     O    8   --   1.06512385E+02  8.74385544E+00  5.93255487E-01  6.81312635E+00
  25   25   25     O    8   --   1.19202320E+02  8.77320359E+00  2.00946281E-01  6.81989852E+00
  26   26   26     O    8   --   1.24351690E+02  8.65583017E+00 -5.50068377E-01  6.68293176E+00
  27   27   27     O    8   --   1.09744731E+02  8.74853494E+00  3.36177996E+00  6.81440847E+00
  28   28   28     O    8   --   1.16454903E+02  8.75651036E+00  4.69416975E-01  6.83592639E+00
  29   29   29     O    8   --   1.05635020E+02  8.78981851E+00 -1.61778460E+00  6.84314949E+00
  30   30   30     O    8   --   1.03535710E+02  8.94807547E+00 -1.86109432E+00  6.80430956E+00
  31   31   31     O    8   --   1.16429937E+02  8.91452774E+00  3.49929291E-01  6.92059242E+00
  32   32   32     O    8   --   1.21004461E+02  8.77723719E+00  2.32767784E-01  6.83596277E+00
  33   33   33     O    8   --   1.20220154E+02  8.93022676E+00  4.23854233E-01  6.81990731E+00
  34   34   34     O    8   --   1.04609333E+02  8.73480488E+00  3.50542505E+00  6.80548313E+00
  35   35   35     O    8   --   1.10131528E+02  9.06993315E+00 -3.69415294E-02  6.92281727E+00
  36   36   36     O    8   --   1.22626819E+02  8.88622482E+00 -8.61681542E-02  6.89927337E+00
  37   37   37     Cr   24  --   5.17266771E+01  2.05036420E+01  3.00386781E-01  1.18649784E+01
  38   38   38     Cr   24  --   5.09647856E+01  2.27317537E+01 -2.23249883E+00  1.18532569E+01
  39   39   39     Cr   24  --   4.97257419E+01  2.43191447E+01  3.07703897E+00  1.18970824E+01
  40   40   40     Cr   24  --   4.97229487E+01  2.09887379E+01  5.55507729E-01  1.18451503E+01
  41   41   41     Cr   24  --   5.03434175E+01  2.08087815E+01 -3.29108322E-02  1.18816914E+01
  42   42   42     Cr   24  --   5.16099802E+01  2.08327581E+01 -1.40251503E+00  1.18483559E+01
  43   43   43     Cr   24  --   5.04975519E+01  2.07269448E+01 -7.57791407E-01  1.18487905E+01
  44   44   44     Cr   24  --   5.34112052E+01  2.09806450E+01 -2.34276273E-01  1.18549633E+01
  45   45   45     Cr   24  --   5.11726939E+01  2.05521994E+01  2.18015675E-01  1.18497573E+01
  46   46   46     Cr   24  --   5.10716971E+01  2.12616297E+01  1.55999690E+00  1.18868409E+01
  47   47   47     La   57  --   1.22454188E+02  5.34080939E+01  4.73195465E+00  8.69280635E+00
  48   48   48     La   57  --   1.24090226E+02  5.68760369E+01  1.64804198E+00  8.66030318E+00
  49   49   49     La   57  --   1.18857154E+02  5.31155870E+01 -4.52748813E+00  8.67909256E+00
  50   50   50     La   57  --   1.19197463E+02  5.18010217E+01 -5.56770618E+00  8.67797940E+00
  51    --   --    ??   --  --   1.54940164E-01  7.08138073E-05 -1.10832914E-02  7.09374164E-05
  52    --   --    ??   --  --   1.56314312E-01  6.12529326E-05  3.17700474E-02  6.17221995E-05
------------------------------------------------------------------------------------------------
  Sum                            5.08457695E+03  7.47630091E+02  5.76193260E-12  3.99999994E+02
```

critic2 took 4.7 s, reading the grids included, with 16 threads (AMD EPYC).

Then they were found with those settings in the hybrid HSE06.

```
       N       E                     dE             d eps       ncg     rms          rms(c)
DAV:   1    -0.511045796569E+03   -0.51105E+03   -0.54550E+00  5456   0.370E+01    0.617E+00
DAV:   2    -0.510705260317E+03    0.34054E+00   -0.44731E+00  7496   0.227E+01    0.236E+00
DAV:   3    -0.510950732855E+03   -0.24547E+00   -0.96114E-01  7880   0.964E+00    0.293E+00
DAV:   4    -0.510891037114E+03    0.59696E-01   -0.13726E-01  6568   0.630E+00    0.214E+00
DAV:   5    -0.510909278794E+03   -0.18242E-01   -0.16260E-01  7840   0.268E+00    0.177E+00
DAV:   6    -0.510904423431E+03    0.48554E-02   -0.36004E-02  6152   0.287E+00    0.132E+00
DAV:   7    -0.510905684023E+03   -0.12606E-02   -0.24626E-02  6120   0.136E+00    0.108E+00
DAV:   8    -0.510904786903E+03    0.89712E-03   -0.29972E-03  3616   0.123E+00    0.823E-01
DAV:   9    -0.510904397414E+03    0.38949E-03   -0.24007E-03  3392   0.746E-01    0.625E-01
DAV:  10    -0.510904209407E+03    0.18801E-03   -0.18896E-03  3184   0.749E-01    0.453E-01
DAV:  11    -0.510904294173E+03   -0.84766E-04   -0.29763E-03  3272   0.605E-01    0.321E-01
DAV:  12    -0.510904309498E+03   -0.15326E-04   -0.10645E-03  3136   0.637E-01    0.245E-01
DAV:  13    -0.510904353145E+03   -0.43647E-04   -0.10258E-03  3000   0.561E-01    0.187E-01
DAV:  14    -0.510904420754E+03   -0.67609E-04   -0.98173E-04  2888   0.599E-01
   1 F= -.51090442E+03 E0= -.51090442E+03  d E =-.706655E-27
```

```
* Integrated atomic properties
# Integrable properties 1 to 4
# Id   cp   ncp   Name  Z   mult     Volume            Pop             Lap          electrons
  1    1    1      O    8   --   1.19991369E+02  8.91330531E+00  1.27735441E+00  6.86007056E+00
  2    2    2      O    8   --   1.10545501E+02  8.84682891E+00 -1.71605261E-01  6.84185715E+00
  3    3    3      O    8   --   1.05133056E+02  9.10516574E+00 -2.78133169E+00  7.03635796E+00
  4    4    4      O    8   --   1.19922899E+02  8.93603833E+00 -3.12382916E+00  6.94289023E+00
  5    5    5      O    8   --   1.20202122E+02  8.84043961E+00  3.32461274E-01  6.83292435E+00
  6    6    6      O    8   --   1.02576390E+02  8.87910885E+00 -1.49371609E-01  6.80784062E+00
  7    7    7      O    8   --   1.13737142E+02  8.83190510E+00 -6.54603714E+00  6.86294377E+00
  8    8    8      O    8   --   1.07132097E+02  8.66253351E+00  2.83559066E-02  6.69623801E+00
  9    9    9      O    8   --   1.22888334E+02  8.76425658E+00 -1.08312163E+00  6.78353992E+00
  10   10   10     O    8   --   1.15563967E+02  8.94002831E+00 -3.88810218E-01  6.88025316E+00
  11   11   11     O    8   --   1.13519612E+02  8.83577704E+00 -4.89584118E-02  6.84550901E+00
  12   12   12     O    8   --   1.19896000E+02  8.81771346E+00  2.27813548E+00  6.85980475E+00
  13   13   13     O    8   --   1.13111692E+02  9.10308972E+00  4.53426538E+00  7.04452639E+00
  14   14   14     O    8   --   1.02950682E+02  8.75216237E+00 -5.11389845E-01  6.79666628E+00
  15   15   15     O    8   --   1.24080851E+02  8.80238136E+00 -1.01509496E-01  6.86237379E+00
  16   16   16     O    8   --   1.12462640E+02  8.76371950E+00  4.52477996E-01  6.83666753E+00
  17   17   17     O    8   --   1.14074990E+02  8.85498045E+00  9.15498261E-01  6.93147694E+00
  18   18   18     O    8   --   1.01426884E+02  8.97767866E+00 -3.79307516E-01  7.02415220E+00
  19   19   19     O    8   --   1.28865802E+02  8.83753760E+00 -1.13232466E-01  6.81770541E+00
  20   20   20     O    8   --   9.18468449E+01  8.81078678E+00 -1.58628142E+00  6.82126295E+00
  21   21   21     O    8   --   1.03927464E+02  9.02826494E+00 -1.29675958E+00  7.04321827E+00
  22   22   22     O    8   --   1.23408838E+02  9.21097343E+00 -4.23724868E-01  6.96647596E+00
  23   23   23     O    8   --   1.24864447E+02  8.87961937E+00  6.30038960E+00  6.83527979E+00
  24   24   24     O    8   --   1.06547901E+02  8.75678592E+00  5.71755006E-01  6.82552099E+00
  25   25   25     O    8   --   1.19357417E+02  8.78655045E+00  2.15078388E-01  6.83337994E+00
  26   26   26     O    8   --   1.24325038E+02  8.66321083E+00 -6.02605987E-01  6.68949558E+00
  27   27   27     O    8   --   1.09790476E+02  8.76110533E+00  3.20278175E+00  6.82738035E+00
  28   28   28     O    8   --   1.16588704E+02  8.77105705E+00  4.22373197E-01  6.85046529E+00
  29   29   29     O    8   --   1.05711142E+02  8.80447697E+00 -1.68426529E+00  6.85725729E+00
  30   30   30     O    8   --   1.03539152E+02  8.96124123E+00 -1.92225784E+00  6.81776185E+00
  31   31   31     O    8   --   1.16643155E+02  8.93703342E+00  2.46413411E-01  6.94161391E+00
  32   32   32     O    8   --   1.21109626E+02  8.79190966E+00  2.63087388E-01  6.85069962E+00
  33   33   33     O    8   --   1.20377965E+02  8.94388897E+00  4.15802912E-01  6.83341451E+00
  34   34   34     O    8   --   1.04623944E+02  8.74912199E+00  3.48619294E+00  6.81928503E+00
  35   35   35     O    8   --   1.10237188E+02  9.09677774E+00 -3.75172558E-02  6.94884399E+00
  36   36   36     O    8   --   1.22949238E+02  8.90456619E+00 -1.43874765E-02  6.91820390E+00
  37   37   37     Cr   24  --   5.16627939E+01  2.04592680E+01  2.70958381E-01  1.18213588E+01
  38   38   38     Cr   24  --   5.09179424E+01  2.26872997E+01 -2.28093438E+00  1.18090935E+01
  39   39   39     Cr   24  --   4.96766114E+01  2.42776999E+01  2.89579410E+00  1.18553398E+01
  40   40   40     Cr   24  --   4.96757466E+01  2.09442850E+01  5.89209867E-01  1.18003978E+01
  41   41   41     Cr   24  --   5.02769298E+01  2.07607084E+01 -5.99584469E-02  1.18382301E+01
  42   42   42     Cr   24  --   5.15320268E+01  2.07879771E+01 -1.39547433E+00  1.18041130E+01
  43   43   43     Cr   24  --   5.04334149E+01  2.06818060E+01 -7.58108096E-01  1.18038361E+01
  44   44   44     Cr   24  --   5.33577122E+01  2.09388378E+01 -2.56061716E-01  1.18117423E+01
  45   45   45     Cr   24  --   5.11148807E+01  2.05083614E+01  2.16302340E-01  1.18051885E+01
  46   46   46     Cr   24  --   5.10191254E+01  2.12180739E+01  1.49408877E+00  1.18445286E+01
  47   47   47     La   57  --   1.21376689E+02  5.33684396E+01  4.97206720E+00  8.65544562E+00
  48   48   48     La   57  --   1.23058082E+02  5.68362555E+01  1.42476245E+00  8.62283851E+00
  49   49   49     La   57  --   1.17940061E+02  5.30766973E+01 -3.97900964E+00  8.64269754E+00
  50   50   50     La   57  --   1.18289417E+02  5.17624317E+01 -5.13662761E+00  8.64170516E+00
  51    --   --    ??   --  --   1.58546627E-01  6.47440566E-05 -4.70697378E-03  6.52882584E-05
  52    --   --    ??   --  --   1.56402202E-01  5.62696495E-05  3.15789513E-02  5.59622167E-05
------------------------------------------------------------------------------------------------
  Sum                            5.08457695E+03  7.47630283E+02 -9.15845177E-12  3.99999994E+02
```

The error bar is the root of the sum of the squares of the two changes in each element's mean. It covers the settings and the choice between these two functionals, and not the choice of how to divide space. The runs have the same k-points, so it doesn't cover those either.

| Element | First run (e) | Lighter settings (e) | HSE06 (e) | ± |
| --- | --- | --- | --- | --- |
| La | +2.323 | +2.322 | +2.359 | 0.037 |
| Cr | +2.159 | +2.137 | +2.181 | 0.049 |
| O | -0.858 | -0.852 | -0.868 | 0.017 |

Hirshfeld's rule divides space otherwise. It shares the density at each point among the atoms in proportion to their free, neutral densities, and usually gives smaller charges. Here it was applied to the smooth valence density of the first run.

```
* Integrated atomic properties
# Integrable properties 1 to 4
# Id   cp   ncp   Name  Z   mult     Volume            Pop             Lap          electrons
  1    1    1      O    8   --   7.40577125E+01  8.29961313E+00 -1.57742820E+00  6.27279026E+00
  2    2    2      O    8   --   6.99344378E+01  8.27307331E+00 -1.57913404E+00  6.26154778E+00
  3    3    3      O    8   --   6.38789764E+01  8.30557351E+00 -1.97917117E+00  6.31555919E+00
  4    4    4      O    8   --   7.52402851E+01  8.31362335E+00 -1.54258022E+00  6.30290267E+00
  5    5    5      O    8   --   7.42264166E+01  8.25479852E+00 -1.51856880E+00  6.26251085E+00
  6    6    6      O    8   --   6.89591609E+01  8.23745793E+00 -1.49676442E+00  6.25287741E+00
  7    7    7      O    8   --   7.18723720E+01  8.24237033E+00 -1.57700945E+00  6.27469311E+00
  8    8    8      O    8   --   7.62281990E+01  8.21427361E+00 -1.14677058E+00  6.23949910E+00
  9    9    9      O    8   --   8.00877001E+01  8.21504894E+00 -1.38569021E+00  6.24733721E+00
  10   10   10     O    8   --   7.06046943E+01  8.34724255E+00 -1.63569239E+00  6.27960660E+00
  11   11   11     O    8   --   7.13705217E+01  8.28595240E+00 -1.57863601E+00  6.25990849E+00
  12   12   12     O    8   --   7.43214613E+01  8.27978519E+00 -1.57105318E+00  6.27613592E+00
  13   13   13     O    8   --   6.64629145E+01  8.29147548E+00 -1.96988382E+00  6.31932086E+00
  14   14   14     O    8   --   7.05659897E+01  8.27335680E+00 -1.46121243E+00  6.24063029E+00
  15   15   15     O    8   --   7.42681365E+01  8.26433540E+00 -1.59853737E+00  6.27350830E+00
  16   16   16     O    8   --   7.15233492E+01  8.25204541E+00 -1.53143571E+00  6.26287815E+00
  17   17   17     O    8   --   7.30499615E+01  8.27980942E+00 -1.52033361E+00  6.29905973E+00
  18   18   18     O    8   --   6.28588915E+01  8.32998460E+00 -1.96454808E+00  6.31213065E+00
  19   19   19     O    8   --   7.74963480E+01  8.22821309E+00 -1.47131360E+00  6.26296571E+00
  20   20   20     O    8   --   6.41785690E+01  8.22628526E+00 -1.53692728E+00  6.25506589E+00
  21   21   21     O    8   --   6.30695329E+01  8.29465599E+00 -1.97950204E+00  6.32070564E+00
  22   22   22     O    8   --   7.37000883E+01  8.29970407E+00 -1.57336580E+00  6.31694846E+00
  23   23   23     O    8   --   7.67466652E+01  8.28984994E+00 -1.50476474E+00  6.26784174E+00
  24   24   24     O    8   --   6.93804942E+01  8.22206608E+00 -1.55233292E+00  6.25224669E+00
  25   25   25     O    8   --   7.42764534E+01  8.23547786E+00 -1.51617193E+00  6.26505102E+00
  26   26   26     O    8   --   8.44769696E+01  8.22353699E+00 -1.10886144E+00  6.24006077E+00
  27   27   27     O    8   --   7.02299525E+01  8.33449129E+00 -1.53079939E+00  6.25922715E+00
  28   28   28     O    8   --   7.32063702E+01  8.36601182E+00 -1.58459895E+00  6.26617325E+00
  29   29   29     O    8   --   6.83769508E+01  8.24478018E+00 -1.58410897E+00  6.27092671E+00
  30   30   30     O    8   --   6.89235276E+01  8.24280437E+00 -1.51471229E+00  6.25679597E+00
  31   31   31     O    8   --   6.99029415E+01  8.33773086E+00 -1.70836473E+00  6.30473255E+00
  32   32   32     O    8   --   7.43102962E+01  8.28874304E+00 -1.55373009E+00  6.27315273E+00
  33   33   33     O    8   --   7.50762276E+01  8.27143785E+00 -1.52409859E+00  6.26734064E+00
  34   34   34     O    8   --   7.01693317E+01  8.26763495E+00 -1.49901509E+00  6.25685176E+00
  35   35   35     O    8   --   6.98710167E+01  8.35074904E+00 -1.56192693E+00  6.30478446E+00
  36   36   36     O    8   --   7.40470364E+01  8.30317611E+00 -1.64567633E+00  6.29973911E+00
  37   37   37     Cr   24  --   1.52707869E+02  2.25224126E+01  3.02345228E+00  1.32273906E+01
  38   38   38     Cr   24  --   1.44052616E+02  2.39689859E+01  3.09078917E+00  1.32243524E+01
  39   39   39     Cr   24  --   1.35343382E+02  2.26324779E+01  3.03632789E+00  1.32644732E+01
  40   40   40     Cr   24  --   1.35096412E+02  2.26184709E+01  3.16680392E+00  1.32287770E+01
  41   41   41     Cr   24  --   1.35347341E+02  2.23558563E+01  2.92799280E+00  1.32493036E+01
  42   42   42     Cr   24  --   1.52835240E+02  2.26134990E+01  3.09967547E+00  1.32237036E+01
  43   43   43     Cr   24  --   1.38961235E+02  2.22842380E+01  3.14387886E+00  1.32269476E+01
  44   44   44     Cr   24  --   1.62370357E+02  2.24045248E+01  3.06268535E+00  1.32181573E+01
  45   45   45     Cr   24  --   1.46772860E+02  2.24141104E+01  3.12592951E+00  1.32245931E+01
  46   46   46     Cr   24  --   1.34830281E+02  2.24228211E+01  2.92561864E+00  1.32567395E+01
  47   47   47     La   57  --   2.69758620E+02  5.51859230E+01  6.36655770E+00  1.04309023E+01
  48   48   48     La   57  --   2.79200059E+02  5.40651601E+01  6.46370088E+00  1.04124131E+01
  49   49   49     La   57  --   2.55310693E+02  5.47752410E+01  6.62710171E+00  1.04676393E+01
  50   50   50     La   57  --   2.55040034E+02  6.49894744E+01  6.52420663E+00  1.04511036E+01
------------------------------------------------------------------------------------------------
  Sum                            5.08457695E+03  7.53240364E+02 -7.35509431E-10  4.00000003E+02
```

critic2 took 29.8 s, reading the grids included, with 16 threads (AMD EPYC).

| Element | Valence | Mean N | Hirshfeld charge (e) | Bader charge (e) |
| --- | --- | --- | --- | --- |
| La | 11 | 10.441 | +0.560 | +2.323 |
| Cr | 14 | 13.234 | +0.766 | +2.159 |
| O | 6 | 6.275 | -0.275 | -0.858 |

The nominal charges are oxidation states that were assumed with the composition, and not calculated, so they need not be this structure's. Against them the mean Bader charges are La +2.32 for +3 (77%), Cr +2.16 for +6 (36%) and O -0.86 for -2 (43%).

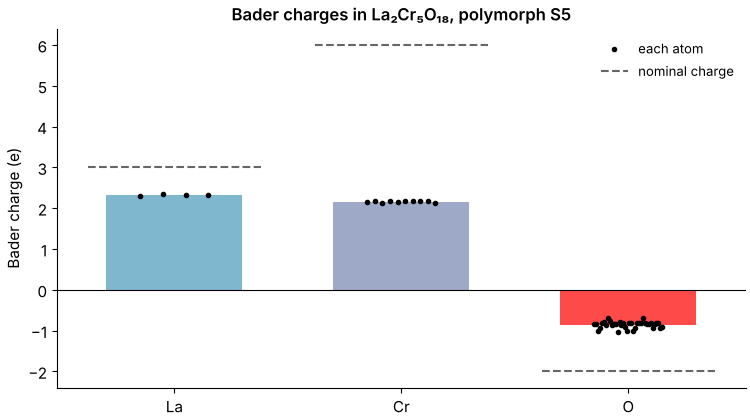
The Bader charge of each atom (dots) and each element's mean (bars), with the assumed nominal charges (dashed).

Neighbours are pairs with no third atom in the sphere that they span, and within 1.2 times either atom's nearest distance, with each distance scaled by the two covalent radii. A contact with under a fifth of the density of the densest one between the same elements is left out, as is one whose line dips twice. Along each pair's straight line the density of all electrons was interpolated, and its least value found. That lies close to the bond critical point of an unbent bond. It is low where closed shells touch, and higher where electrons are shared. Its place divides the distance into two radii.

| Pair | Distance (Å) | In the cell | Least density (e/Å³) | First radius (Å) | Second radius (Å) |
| --- | --- | --- | --- | --- | --- |
| Cr5–O26 | 1.577 | 1 | 1.957 | 0.82 | 0.76 |
| Cr10–O8 | 1.577 | 1 | 1.953 | 0.82 | 0.76 |
| Cr7–O6 | 1.601 | 1 | 1.795 | 0.83 | 0.77 |
| Cr4–O30 | 1.602 | 1 | 1.794 | 0.83 | 0.77 |
| Cr4–O20 | 1.604 | 1 | 1.787 | 0.83 | 0.77 |
| Cr1–O5 | 1.605 | 1 | 1.786 | 0.83 | 0.77 |
| Cr7–O34 | 1.605 | 1 | 1.786 | 0.83 | 0.77 |
| Cr3–O9 | 1.606 | 1 | 1.800 | 0.84 | 0.77 |
| Cr3–O14 | 1.606 | 1 | 1.801 | 0.84 | 0.77 |
| Cr8–O27 | 1.606 | 1 | 1.777 | 0.84 | 0.77 |
| Cr2–O16 | 1.607 | 1 | 1.776 | 0.84 | 0.77 |
| Cr2–O24 | 1.607 | 1 | 1.770 | 0.84 | 0.77 |
| Cr8–O19 | 1.607 | 1 | 1.780 | 0.84 | 0.77 |
| Cr1–O11 | 1.608 | 1 | 1.765 | 0.84 | 0.77 |
| Cr9–O2 | 1.609 | 1 | 1.754 | 0.84 | 0.77 |
| Cr9–O25 | 1.610 | 1 | 1.761 | 0.84 | 0.77 |
| Cr6–O33 | 1.611 | 1 | 1.750 | 0.84 | 0.77 |
| Cr2–O28 | 1.612 | 1 | 1.748 | 0.84 | 0.77 |
| Cr6–O23 | 1.613 | 1 | 1.753 | 0.84 | 0.77 |
| Cr6–O29 | 1.613 | 1 | 1.741 | 0.84 | 0.77 |
| Cr8–O32 | 1.614 | 1 | 1.736 | 0.84 | 0.77 |
| Cr1–O15 | 1.616 | 1 | 1.729 | 0.84 | 0.78 |
| Cr4–O7 | 1.616 | 1 | 1.730 | 0.84 | 0.78 |
| Cr9–O12 | 1.617 | 1 | 1.722 | 0.84 | 0.78 |
| Cr3–O1 | 1.619 | 1 | 1.720 | 0.84 | 0.78 |
| Cr7–O10 | 1.620 | 1 | 1.708 | 0.84 | 0.78 |
| Cr5–O31 | 1.633 | 1 | 1.639 | 0.83 | 0.80 |
| Cr10–O36 | 1.633 | 1 | 1.653 | 0.83 | 0.80 |
| Cr5–O18 | 1.673 | 1 | 1.471 | 0.85 | 0.82 |
| Cr10–O21 | 1.682 | 1 | 1.436 | 0.86 | 0.82 |
| Cr5–O3 | 1.687 | 1 | 1.428 | 0.86 | 0.83 |
| Cr10–O13 | 1.688 | 1 | 1.425 | 0.86 | 0.83 |
| Cr6–O22 | 1.736 | 1 | 1.197 | 0.89 | 0.85 |
| Cr7–O35 | 1.738 | 1 | 1.198 | 0.89 | 0.85 |
| Cr4–O35 | 1.742 | 1 | 1.182 | 0.89 | 0.85 |
| Cr9–O17 | 1.744 | 1 | 1.196 | 0.89 | 0.85 |
| Cr8–O22 | 1.750 | 1 | 1.146 | 0.89 | 0.86 |
| Cr1–O4 | 1.751 | 1 | 1.188 | 0.89 | 0.86 |
| Cr2–O17 | 1.759 | 1 | 1.143 | 0.90 | 0.86 |
| Cr3–O4 | 1.772 | 1 | 1.117 | 0.90 | 0.87 |
| La2–O31 | 2.363 | 1 | 0.433 | 1.30 | 1.06 |
| La1–O10 | 2.412 | 1 | 0.383 | 1.33 | 1.09 |
| La2–O7 | 2.438 | 1 | 0.363 | 1.34 | 1.10 |
| La3–O36 | 2.451 | 1 | 0.361 | 1.32 | 1.13 |
| La1–O15 | 2.461 | 1 | 0.342 | 1.35 | 1.11 |
| La4–O18 | 2.461 | 1 | 0.347 | 1.33 | 1.13 |
| La1–O2 | 2.465 | 1 | 0.335 | 1.36 | 1.11 |
| La1–O21 | 2.466 | 1 | 0.345 | 1.33 | 1.13 |
| La3–O28 | 2.484 | 1 | 0.323 | 1.37 | 1.12 |
| La1–O32 | 2.486 | 1 | 0.322 | 1.37 | 1.12 |
| La2–O12 | 2.488 | 1 | 0.320 | 1.34 | 1.14 |
| La4–O30 | 2.492 | 1 | 0.317 | 1.37 | 1.12 |
| La1–O16 | 2.502 | 1 | 0.314 | 1.35 | 1.15 |
| La2–O6 | 2.510 | 1 | 0.304 | 1.38 | 1.13 |
| La2–O11 | 2.514 | 1 | 0.300 | 1.38 | 1.13 |
| La3–O20 | 2.515 | 1 | 0.300 | 1.36 | 1.16 |
| La3–O33 | 2.517 | 1 | 0.300 | 1.36 | 1.16 |
| La4–O29 | 2.519 | 1 | 0.296 | 1.36 | 1.16 |
| La4–O1 | 2.526 | 1 | 0.297 | 1.36 | 1.16 |
| La3–O34 | 2.529 | 1 | 0.294 | 1.37 | 1.16 |
| La2–O13 | 2.537 | 1 | 0.296 | 1.37 | 1.17 |
| La3–O27 | 2.538 | 1 | 0.288 | 1.37 | 1.17 |
| La4–O24 | 2.548 | 1 | 0.277 | 1.38 | 1.17 |
| La1–O18 | 2.549 | 1 | 0.300 | 1.38 | 1.17 |
| La1–O3 | 2.552 | 1 | 0.297 | 1.38 | 1.17 |
| La3–O3 | 2.553 | 1 | 0.282 | 1.38 | 1.17 |
| La4–O21 | 2.553 | 1 | 0.297 | 1.38 | 1.17 |
| La4–O5 | 2.557 | 1 | 0.271 | 1.38 | 1.18 |
| La4–O25 | 2.564 | 1 | 0.266 | 1.38 | 1.18 |
| La2–O23 | 2.573 | 1 | 0.267 | 1.39 | 1.18 |
| La2–O19 | 2.604 | 1 | 0.243 | 1.41 | 1.20 |
| La3–O14 | 2.609 | 1 | 0.256 | 1.41 | 1.20 |
| La4–O13 | 2.663 | 1 | 0.230 | 1.44 | 1.22 |
| La3–O9 | 2.690 | 1 | 0.212 | 1.45 | 1.24 |

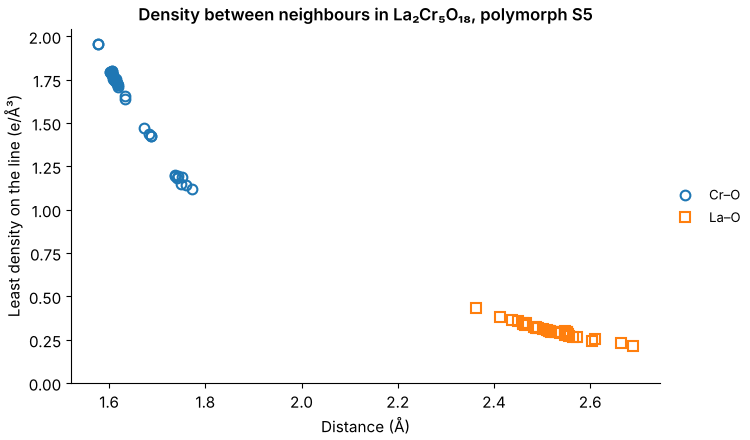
The least electron density on the straight line between each pair of neighbours, against their distance.

This is the density in e/Å³ along the densest contact of each pair of elements, against the share of the way from the first atom to the second.

| Share | Cr–O, 1.58 Å | La–O, 2.36 Å |
| --- | --- | --- |
| 0.15 | 28.4 | 40 |
| 0.20 | 16.3 | 13 |
| 0.25 | 12.1 | 4.65 |
| 0.30 | 8.06 | 2.51 |
| 0.35 | 5.05 | 1.61 |
| 0.40 | 3.24 | 1.04 |
| 0.45 | 2.33 | 0.679 |
| 0.50 | 1.98 | 0.486 |
| 0.55 | 2.02 | 0.433 |
| 0.60 | 2.33 | 0.508 |
| 0.65 | 2.89 | 0.735 |
| 0.70 | 3.74 | 1.2 |
| 0.75 | 4.85 | 2.03 |
| 0.80 | 6.17 | 3.43 |
| 0.85 | 8.6 | 5.46 |

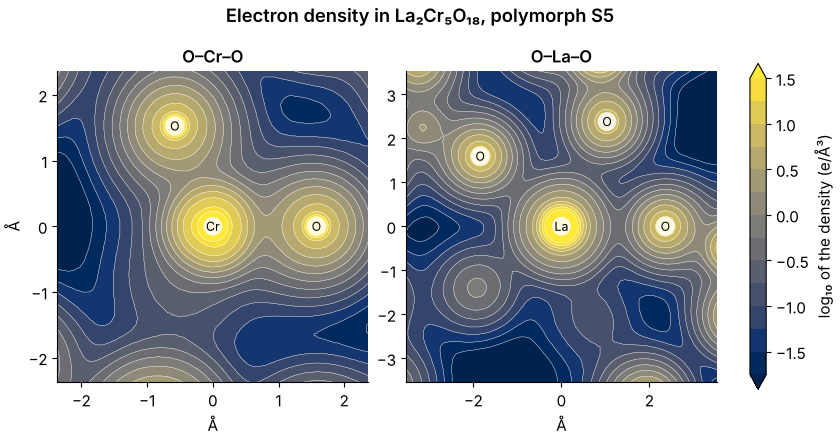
The density of all electrons in planes through O–Cr–O and O–La–O, with contours a quarter of a decade apart. Atoms within 0.35 Å of a plane are labelled.

The electron localisation function, ELF, is near 1 where electrons pair, 0.5 in a uniform gas, and near 0 between closed shells. It was found from the smooth valence orbitals on a grid of 54×54×64 points, so it is only qualitative near a nucleus, and means nothing inside the cores. These are its values along the same lines.

| Share | Cr–O | La–O |
| --- | --- | --- |
| 0.25 | 0.67 | 0.84 |
| 0.30 | 0.65 | 0.87 |
| 0.35 | 0.56 | 0.86 |
| 0.40 | 0.43 | 0.76 |
| 0.45 | 0.34 | 0.51 |
| 0.50 | 0.35 | 0.25 |
| 0.55 | 0.48 | 0.18 |
| 0.60 | 0.65 | 0.33 |
| 0.65 | 0.75 | 0.61 |
| 0.70 | 0.76 | 0.80 |
| 0.75 | 0.71 | 0.85 |

| Pair | Mean ELF where the density is least |
| --- | --- |
| Cr–O | 0.35 |
| La–O | 0.12 |

Its maxima above 0.6 that lie over 0.45 Å from every nucleus mark bonding pairs, lone pairs, or the closed outer shell of an anion or a cation. One this close to a heavy atom can lie inside its core. In a void with almost no density the function is unreliable. Those over 0.5 Å beyond the nearest atom's covalent radius aren't listed. This is the highest beside each site.

| Nearest site | ELF | Fractional position | Distance (Å) | Next nearest | Its distance (Å) |
| --- | --- | --- | --- | --- | --- |
| La2 | 0.91 | 0.241 0.648 0.609 | 0.79 | O7 | 2.05 |
| La1 | 0.91 | 0.704 0.037 0.172 | 0.77 | O10 | 2.01 |
| La3 | 0.90 | 0.759 0.111 0.672 | 0.78 | O36 | 2.07 |
| La4 | 0.90 | 0.130 0.685 0.156 | 0.76 | O30 | 2.08 |
| O9 | 0.88 | 0.537 0.481 0.578 | 0.59 | Cr3 | 2.05 |
| O14 | 0.88 | 0.870 0.315 0.344 | 0.61 | Cr3 | 2.08 |
| O26 | 0.87 | 0.204 0.185 0.734 | 0.59 | Cr5 | 2.16 |
| O8 | 0.87 | 0.130 0.185 0.312 | 0.62 | Cr10 | 2.18 |
| O4 | 0.87 | 0.611 0.481 0.219 | 0.62 | Cr1 | 2.14 |
| O17 | 0.87 | 0.296 0.370 0.078 | 0.61 | Cr2 | 2.06 |
| O1 | 0.87 | 0.796 0.685 0.375 | 0.61 | Cr3 | 2.03 |
| O23 | 0.87 | 0.481 0.815 0.609 | 0.62 | Cr6 | 1.96 |
| O16 | 0.87 | 0.444 0.074 0.188 | 0.61 | Cr2 | 2.03 |
| O19 | 0.87 | 0.944 0.648 0.719 | 0.58 | La2 | 2.07 |
| O34 | 0.87 | 0.426 0.074 0.641 | 0.60 | Cr7 | 1.93 |
| O15 | 0.87 | 0.648 0.870 0.078 | 0.57 | Cr1 | 1.99 |
| O11 | 0.87 | 0.444 0.759 0.422 | 0.62 | Cr1 | 2.06 |
| O35 | 0.87 | 0.370 0.352 0.359 | 0.58 | Cr7 | 2.00 |
| O25 | 0.87 | 0.963 0.519 0.141 | 0.58 | Cr9 | 1.97 |
| O27 | 0.87 | 0.796 0.444 0.625 | 0.64 | Cr8 | 2.12 |
| O24 | 0.87 | 0.204 0.000 0.031 | 0.61 | Cr2 | 2.09 |
| O29 | 0.87 | 0.259 0.778 0.984 | 0.60 | La4 | 2.00 |
| O2 | 0.87 | 0.981 0.241 0.000 | 0.57 | Cr9 | 2.03 |
| O6 | 0.86 | 0.278 0.926 0.516 | 0.62 | La2 | 1.90 |
| O28 | 0.86 | 0.481 0.185 0.812 | 0.61 | Cr2 | 2.08 |
| O33 | 0.86 | 0.611 0.963 0.750 | 0.61 | La3 | 1.94 |
| O30 | 0.86 | 0.074 0.481 0.297 | 0.57 | Cr4 | 2.03 |
| O20 | 0.86 | 0.963 0.204 0.531 | 0.60 | Cr4 | 2.05 |
| O5 | 0.86 | 0.315 0.722 0.156 | 0.59 | La4 | 1.99 |
| O3 | 0.86 | 0.815 0.167 0.812 | 0.60 | Cr5 | 2.11 |
| O32 | 0.86 | 0.759 0.370 0.000 | 0.59 | Cr8 | 2.00 |
| O7 | 0.86 | 0.111 0.444 0.641 | 0.64 | Cr4 | 2.02 |
| O22 | 0.86 | 0.519 0.537 0.859 | 0.59 | Cr8 | 1.88 |
| O10 | 0.86 | 0.648 0.185 0.312 | 0.58 | Cr7 | 1.97 |
| O36 | 0.86 | 0.778 0.926 0.562 | 0.63 | Cr10 | 2.01 |
| O12 | 0.86 | 0.185 0.500 0.781 | 0.56 | Cr9 | 2.07 |
| O18 | 0.86 | 0.019 0.926 0.031 | 0.59 | La4 | 2.02 |
| O13 | 0.86 | 0.148 0.815 0.406 | 0.60 | Cr10 | 2.09 |
| O21 | 0.86 | 0.907 0.019 0.203 | 0.63 | La1 | 1.99 |
| O31 | 0.86 | 0.074 0.907 0.672 | 0.59 | La2 | 2.05 |
| Cr6 | 0.78 | 0.426 0.722 0.812 | 0.46 | O23 | 1.48 |
| Cr9 | 0.78 | 0.093 0.389 0.047 | 0.46 | O2 | 1.51 |
| Cr5 | 0.78 | 0.000 0.037 0.781 | 0.48 | O31 | 1.49 |
| Cr10 | 0.78 | 0.944 0.926 0.406 | 0.49 | O13 | 1.51 |
| Cr4 | 0.78 | 0.130 0.352 0.438 | 0.47 | O30 | 1.46 |
| Cr8 | 0.78 | 0.722 0.519 0.859 | 0.49 | O32 | 1.47 |
| Cr7 | 0.77 | 0.444 0.185 0.438 | 0.45 | O35 | 1.50 |
| Cr1 | 0.77 | 0.481 0.648 0.266 | 0.47 | O4 | 1.51 |
| Cr2 | 0.77 | 0.333 0.148 0.078 | 0.49 | O16 | 1.44 |
| Cr3 | 0.76 | 0.722 0.463 0.422 | 0.49 | O9 | 1.45 |

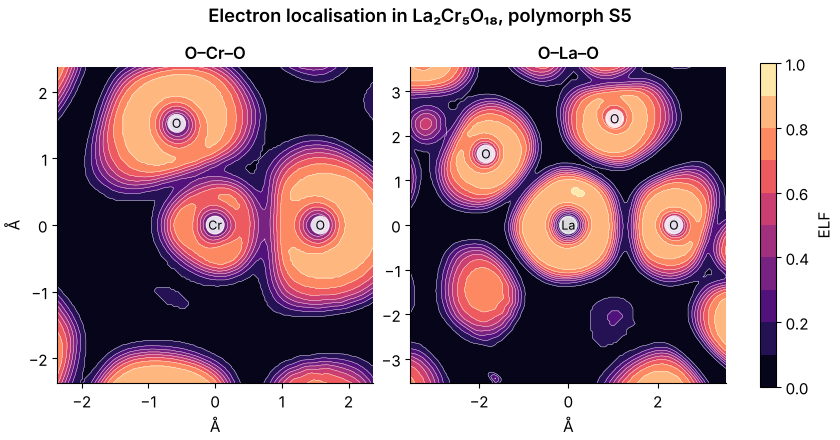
The electron localisation function of the valence electrons in planes through O–Cr–O and O–La–O. Atoms within 0.35 Å of a plane are labelled, and values inside their cores mean nothing. Any specks or ragged edges where the density is low are numerical noise.

VASP averages an electron's electrostatic energy in the smooth density over a small sphere round each nucleus. Between atoms of one element, a lower energy tends to bind the core electrons more tightly. It isn't a core level, which also feels exchange and correlation, and the true shape of the atom's own shells inside its sphere. So calculated core levels can split by more or less. These are VASP's values in eV, with the atoms in order of atomic number.

```
 average (electrostatic) potential at core
       1-121.7182       2-121.9497       3-121.3442       4-122.2172       5-122.0169
       6-121.9447       7-121.8174       8-121.4661       9-121.8990      10-121.8600
      11-122.0872      12-121.8297      13-121.3028      14-121.9562      15-121.9056
      16-121.9550      17-122.2078      18-121.4553      19-121.8118      20-121.8719
      21-121.3366      22-122.1473      23-121.7971      24-121.9089      25-121.8586
      26-121.4952      27-121.8544      28-121.9102      29-121.7979      30-121.9163
      31-121.4302      32-121.7983      33-121.8044      34-121.9038      35-122.2451
      36-121.3120      37-103.6761      38-103.6239      39-103.4477      40-103.5796
      41-103.1340      42-103.5440      43-103.5983      44-103.4985      45-103.6055
      46-103.0383      47-134.4202      48-134.5717      49-134.5459      50-134.6030
```

| Site | Energy at the core (eV) | Below the element's mean (eV) | Madelung potential of the Bader charges (V) | Of the nominal charges (V) |
| --- | --- | --- | --- | --- |
| La1 | -134.420 | -0.11 | -19.37 | -31.06 |
| La2 | -134.572 | +0.04 | -19.70 | -32.34 |
| La3 | -134.546 | +0.01 | -19.18 | -31.59 |
| La4 | -134.603 | +0.07 | -19.52 | -31.46 |
| Cr1 | -103.676 | +0.20 | -23.93 | -60.27 |
| Cr2 | -103.624 | +0.15 | -24.38 | -62.02 |
| Cr3 | -103.448 | -0.03 | -23.16 | -60.79 |
| Cr4 | -103.580 | +0.11 | -24.63 | -62.81 |
| Cr5 | -103.134 | -0.34 | -24.55 | -64.52 |
| Cr6 | -103.544 | +0.07 | -24.72 | -62.49 |
| Cr7 | -103.598 | +0.12 | -24.59 | -62.65 |
| Cr8 | -103.499 | +0.02 | -24.56 | -62.08 |
| Cr9 | -103.606 | +0.13 | -24.69 | -62.29 |
| Cr10 | -103.038 | -0.44 | -24.62 | -64.46 |
| O1 | -121.718 | -0.09 | +11.63 | +28.53 |
| O2 | -121.950 | +0.14 | +11.57 | +28.87 |
| O3 | -121.344 | -0.47 | +13.67 | +26.71 |
| O4 | -122.217 | +0.41 | +13.45 | +38.58 |
| O5 | -122.017 | +0.21 | +11.40 | +29.70 |
| O6 | -121.945 | +0.14 | +11.07 | +27.59 |
| O7 | -121.817 | +0.01 | +11.82 | +27.69 |
| O8 | -121.466 | -0.34 | +8.69 | +28.14 |
| O9 | -121.899 | +0.09 | +10.63 | +28.00 |
| O10 | -121.860 | +0.05 | +11.82 | +28.16 |
| O11 | -122.087 | +0.28 | +11.94 | +29.20 |
| O12 | -121.830 | +0.02 | +11.59 | +28.15 |
| O13 | -121.303 | -0.51 | +13.66 | +26.92 |
| O14 | -121.956 | +0.15 | +10.94 | +28.17 |
| O15 | -121.906 | +0.10 | +11.95 | +29.18 |
| O16 | -121.955 | +0.15 | +11.46 | +28.81 |
| O17 | -122.208 | +0.40 | +13.04 | +37.27 |
| O18 | -121.455 | -0.35 | +13.48 | +26.31 |
| O19 | -121.812 | 0.00 | +10.88 | +27.96 |
| O20 | -121.872 | +0.06 | +11.46 | +28.63 |
| O21 | -121.337 | -0.47 | +13.56 | +26.46 |
| O22 | -122.147 | +0.34 | +13.76 | +38.68 |
| O23 | -121.797 | -0.01 | +11.17 | +27.55 |
| O24 | -121.909 | +0.10 | +11.47 | +28.66 |
| O25 | -121.859 | +0.05 | +10.91 | +27.77 |
| O26 | -121.495 | -0.31 | +8.80 | +27.40 |
| O27 | -121.854 | +0.05 | +11.45 | +28.27 |
| O28 | -121.910 | +0.10 | +11.62 | +27.91 |
| O29 | -121.798 | -0.01 | +11.53 | +28.33 |
| O30 | -121.916 | +0.11 | +11.09 | +27.77 |
| O31 | -121.430 | -0.38 | +12.34 | +27.12 |
| O32 | -121.798 | -0.01 | +11.37 | +28.78 |
| O33 | -121.804 | 0.00 | +11.13 | +27.45 |
| O34 | -121.904 | +0.09 | +11.30 | +27.80 |
| O35 | -122.245 | +0.44 | +13.65 | +38.43 |
| O36 | -121.312 | -0.50 | +11.75 | +26.73 |

The Madelung potentials are Ewald sums over point charges at the other nuclei. A higher one binds electrons more tightly, but it leaves out the atom's own charge and the shapes of its neighbours, so it need not follow small shifts. Their energy, E = ½ Σ qV, is -10.73 eV per atom with the Bader charges and -62.21 with the nominal ones.

## Thermal expansion and heat capacity of polymorph S5

The phonons here are calculated in the learned interatomic potential that was used for the structure search.

A harmonic crystal doesn't expand. A real one does because its frequencies change with strain, so that straining it can lower the phonons' free energy at the cost of some elastic energy. Two routes are taken. The first expands to first order about the static structure, which gives every direction. The second finds the least of the free energy over several volumes, which also gives the bulk modulus against temperature, but it keeps the static shape of the cell at each volume. Neither includes the change of frequency that the phonons' own amplitudes bring.

### Polymorph S5

The structure (P1, 50 atoms) was taken from DFT and relaxed again in the learned potential, since phonons need a structure at rest in the forces that are used. Its volume went from 15.069 to 15.353 Å³ per atom, a change of 1.9%, and the furthest that an atom moved within the cell was 0.144 Å. The conventional cell is then a = 8.968, b = 9.039 and c = 10.661 Å, with α = 71.9°, β = 69.3° and γ = 86.1°.

The force constants come from moving each of the 50 atoms of the primitive cell by ±0.02 Å along three axes, in a supercell of 3000 atoms whose shortest repeat is 38.2 Å. On a mesh of 8×8×6 wave vectors, which avoids Γ, the frequencies reach 31.18 THz and average 11.96 THz. The lowest is 0.22 THz, so none is imaginary.

The mesh's modes are spread as follows, per atom of the crystal. Each mode is divided among the elements by their shares of its kinetic energy.

| Frequency (THz) | All | O | Cr | La |
| --- | --- | --- | --- | --- |
| 0.00 to 1.04 | 0.0357 | 0.0169 | 0.0099 | 0.0090 |
| 1.04 to 2.08 | 0.1877 | 0.1005 | 0.0507 | 0.0366 |
| 2.08 to 3.12 | 0.2573 | 0.1481 | 0.0592 | 0.0500 |
| 3.12 to 4.16 | 0.2908 | 0.1829 | 0.0562 | 0.0517 |
| 4.16 to 5.20 | 0.2344 | 0.1498 | 0.0394 | 0.0452 |
| 5.20 to 6.24 | 0.1358 | 0.0867 | 0.0174 | 0.0317 |
| 6.24 to 7.28 | 0.1215 | 0.0906 | 0.0227 | 0.0082 |
| 7.28 to 8.31 | 0.1518 | 0.1194 | 0.0275 | 0.0049 |
| 8.31 to 9.35 | 0.0250 | 0.0201 | 0.0045 | 0.0004 |
| 9.35 to 10.39 | 0.1347 | 0.1280 | 0.0064 | 0.0003 |
| 10.39 to 11.43 | 0.4102 | 0.3483 | 0.0609 | 0.0010 |
| 11.43 to 12.47 | 0.1551 | 0.1296 | 0.0251 | 0.0005 |
| 12.47 to 13.51 | 0.0400 | 0.0327 | 0.0071 | 0.0001 |
| 13.51 to 14.55 | 0.0200 | 0.0164 | 0.0036 | 0.0001 |
| 15.59 to 16.63 | 0.0400 | 0.0182 | 0.0217 | 0.0000 |
| 16.63 to 17.67 | 0.0200 | 0.0118 | 0.0081 | 0.0000 |
| 18.71 to 19.75 | 0.0200 | 0.0142 | 0.0058 | 0.0000 |
| 20.79 to 21.83 | 0.0200 | 0.0150 | 0.0049 | 0.0000 |
| 21.83 to 22.87 | 0.0146 | 0.0110 | 0.0036 | 0.0000 |
| 22.87 to 23.91 | 0.0461 | 0.0330 | 0.0131 | 0.0001 |
| 23.91 to 24.94 | 0.0406 | 0.0314 | 0.0092 | 0.0001 |
| 24.94 to 25.98 | 0.0378 | 0.0306 | 0.0071 | 0.0000 |
| 25.98 to 27.02 | 0.0008 | 0.0007 | 0.0002 | 0.0000 |
| 27.02 to 28.06 | 0.1581 | 0.1280 | 0.0301 | 0.0001 |
| 28.06 to 29.10 | 0.2817 | 0.2108 | 0.0707 | 0.0001 |
| 29.10 to 30.14 | 0.0386 | 0.0276 | 0.0111 | 0.0000 |
| 30.14 to 31.18 | 0.0816 | 0.0579 | 0.0236 | 0.0000 |

#### Heat capacity and entropy

With x = hν/kT, a mode adds k·x²eˣ/(eˣ − 1)² to the heat capacity, k[x/(eˣ − 1) − ln(1 − e⁻ˣ)] to the entropy, and hν/2 + kT ln(1 − e⁻ˣ) to the free energy. These are averaged over the mesh, and given per atom. The mean square frequency is 234.92 THz², which corresponds to a Debye temperature of (h/k)·√(5⟨ν²⟩/3) = 950 K.

| T (K) | Free energy (meV) | Energy (meV) | Entropy (k) | Cv (k) | Cv (J/(g K)) |
| --- | --- | --- | --- | --- | --- |
| 0 | 74.20 | 74.20 | 0.0000 | 0.0000 | 0.0000 |
| 30 | 74.11 | 74.41 | 0.1163 | 0.2549 | 0.0642 |
| 40 | 73.97 | 74.70 | 0.2103 | 0.4049 | 0.1019 |
| 50 | 73.74 | 75.11 | 0.3162 | 0.5481 | 0.1380 |
| 75 | 72.76 | 76.63 | 0.5995 | 0.8607 | 0.2166 |
| 100 | 71.16 | 78.78 | 0.8841 | 1.1227 | 0.2826 |
| 125 | 68.96 | 81.44 | 1.1589 | 1.3416 | 0.3377 |
| 150 | 66.18 | 84.53 | 1.4200 | 1.5226 | 0.3833 |
| 200 | 59.01 | 91.73 | 1.8985 | 1.8023 | 0.4537 |
| 250 | 49.89 | 99.97 | 2.3244 | 2.0139 | 0.5069 |
| 300 | 39.04 | 109.02 | 2.7069 | 2.1819 | 0.5492 |
| 350 | 26.62 | 118.72 | 3.0538 | 2.3170 | 0.5832 |
| 400 | 12.77 | 128.95 | 3.3706 | 2.4258 | 0.6106 |
| 450 | −2.39 | 139.60 | 3.6615 | 2.5135 | 0.6327 |
| 500 | −18.75 | 150.58 | 3.9301 | 2.5844 | 0.6505 |
| 600 | −54.74 | 173.34 | 4.4112 | 2.6893 | 0.6769 |
| 700 | −94.60 | 196.84 | 4.8315 | 2.7607 | 0.6949 |
| 800 | −137.87 | 220.86 | 5.2036 | 2.8108 | 0.7075 |
| 900 | −184.18 | 245.24 | 5.5369 | 2.8472 | 0.7167 |
| 1000 | −233.21 | 269.90 | 5.8383 | 2.8742 | 0.7235 |

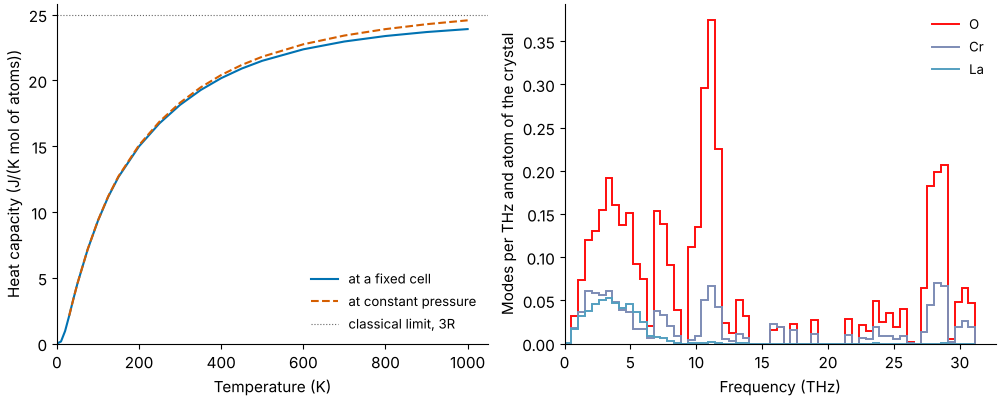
The lattice's heat capacity in S5 (left), and the density of the phonons from which it comes, divided among the elements by their shares of each mode's kinetic energy (right).

#### Stiffness

The cell was strained by ±0.6% in each of the six Voigt directions, with shears as engineering strains, and its atoms were relaxed each time. x, y and z are the Cartesian axes in which the conventional cell's unit vectors are a = (1.000, 0.000, 0.000), b = (0.069, 0.998, 0.000), c = (0.353, 0.287, 0.890). Stresses are in GPa, and positive in tension.

| Strain | xx | yy | zz | yz | xz | xy | Energy (meV/atom) | Largest shift (Å) |
| --- | --- | --- | --- | --- | --- | --- | --- | --- |
| +xx | 0.330 | 0.131 | 0.095 | −0.056 | 0.035 | −0.020 | 0.095 | 0.041 |
| −xx | −0.339 | −0.137 | −0.099 | 0.057 | −0.036 | 0.020 | 0.097 | 0.039 |
| +yy | 0.132 | 0.303 | 0.086 | −0.006 | −0.006 | −0.008 | 0.088 | 0.050 |
| −yy | −0.136 | −0.315 | −0.089 | 0.005 | 0.006 | 0.002 | 0.090 | 0.049 |
| +zz | 0.096 | 0.087 | 0.261 | −0.035 | 0.018 | −0.031 | 0.075 | 0.049 |
| −zz | −0.098 | −0.088 | −0.262 | 0.039 | −0.016 | 0.030 | 0.075 | 0.049 |
| +yz | −0.057 | −0.006 | −0.037 | 0.124 | −0.038 | −0.009 | 0.036 | 0.035 |
| −yz | 0.056 | 0.005 | 0.037 | −0.122 | 0.038 | 0.006 | 0.036 | 0.035 |
| +xz | 0.034 | −0.007 | 0.016 | −0.038 | 0.169 | −0.051 | 0.049 | 0.017 |
| −xz | −0.037 | 0.005 | −0.018 | 0.039 | −0.170 | 0.051 | 0.049 | 0.017 |
| +xy | −0.021 | −0.005 | −0.031 | −0.007 | −0.051 | 0.148 | 0.043 | 0.020 |
| −xy | 0.019 | 0.004 | 0.029 | 0.008 | 0.051 | −0.150 | 0.043 | 0.019 |

Each column of the stiffness is the difference between two such stresses over 0.012. So C₁₁ = (0.330 − (−0.339))/0.012 = 55.7 GPa. Making the matrix symmetric and giving it the relaxed structure's symmetry changes no entry by more than 0.1 GPa.

| C (GPa) | xx | yy | zz | yz | xz | xy |
| --- | --- | --- | --- | --- | --- | --- |
| xx | 55.7 | 22.4 | 16.2 | −9.4 | 5.9 | −3.3 |
| yy | 22.4 | 51.5 | 14.5 | −1.0 | −1.1 | −0.8 |
| zz | 16.2 | 14.5 | 43.6 | −6.2 | 2.8 | −5.0 |
| yz | −9.4 | −1.0 | −6.2 | 20.5 | −6.4 | −1.2 |
| xz | 5.9 | −1.1 | 2.8 | −6.4 | 28.2 | −8.5 |
| xy | −3.3 | −0.8 | −5.0 | −1.2 | −8.5 | 24.9 |

Its least eigenvalue is 12.6 GPa, so it resists every strain. Its inverse is the compliance S, and one over the sum of S's upper left nine entries is the static bulk modulus under even pressure, 25.8 GPa.

#### Grüneisen parameters

The force constants were calculated again in each of the twelve strained cells. A mode with eigenvector e and angular frequency ω then has γᵢ = −⟨e|∂D/∂εᵢ|e⟩/(2ω²) = −∂ln ω/∂εᵢ, where D is the dynamical matrix, and its volume parameter is the mean of γ along x, y and z. The optical modes at Γ are these. Modes within 0.005 THz share their mean. No separate long-range electric term is added to the phonons, so the splitting of longitudinal from transverse optical modes is missing at Γ and rough near it.

| Mode | THz | Mostly | γ xx | γ yy | γ zz | γ volume |
| --- | --- | --- | --- | --- | --- | --- |
| 4 | 1.22 | O 61% | 2.03 | 3.04 | 1.58 | 2.22 |
| 5 | 1.29 | O 60% | 0.82 | 4.87 | 2.13 | 2.61 |
| 6 | 1.49 | O 64% | 2.70 | 4.00 | 2.77 | 3.16 |
| 7 | 1.53 | O 55% | 0.35 | 1.16 | 0.18 | 0.56 |
| 8 | 1.61 | O 62% | 0.03 | −0.58 | 0.70 | 0.05 |
| 9 | 1.70 | O 63% | 3.67 | 3.85 | 2.16 | 3.23 |
| 10 | 1.95 | O 72% | 3.90 | 4.05 | 3.89 | 3.94 |
| 11 | 2.04 | O 54% | 0.78 | 0.00 | 0.79 | 0.52 |
| 12 | 2.14 | O 52% | 0.79 | 0.99 | −0.55 | 0.41 |
| 13 | 2.20 | O 45% | 0.76 | 1.27 | 0.73 | 0.92 |
| 14 | 2.29 | O 46% | 0.17 | 1.08 | 0.15 | 0.47 |
| 15 | 2.32 | O 61% | 1.39 | 1.41 | 0.73 | 1.18 |
| 16 | 2.48 | O 64% | 1.36 | 0.60 | 0.49 | 0.82 |
| 17 | 2.53 | O 64% | 0.37 | 0.90 | 0.60 | 0.62 |
| 18 | 2.55 | O 59% | −0.01 | 0.29 | −0.25 | 0.01 |
| 19 | 2.71 | O 65% | 1.75 | 1.31 | 1.53 | 1.53 |
| 20 | 2.86 | O 53% | 0.37 | 0.63 | 1.02 | 0.67 |
| 21 | 2.92 | O 56% | 0.59 | 0.41 | 0.70 | 0.57 |
| 22 | 2.94 | O 56% | 0.04 | −0.31 | 0.39 | 0.04 |
| 23 | 3.02 | O 58% | 1.14 | 0.52 | 0.22 | 0.63 |
| 24 | 3.13 | O 49% | 0.08 | −0.08 | 0.48 | 0.16 |
| 25 | 3.16 | O 56% | 0.95 | 0.67 | 0.78 | 0.80 |
| 26 | 3.27 | O 59% | 1.77 | 1.62 | 0.95 | 1.44 |
| 27 | 3.29 | O 57% | 1.14 | 1.51 | 0.32 | 0.99 |
| 28 | 3.35 | O 57% | 1.29 | 1.14 | 1.11 | 1.18 |
| 29 | 3.38 | O 66% | 1.12 | 0.89 | 0.79 | 0.93 |
| 30 | 3.52 | O 46% | 1.16 | 1.10 | 1.42 | 1.22 |
| 31 | 3.59 | O 58% | 1.32 | 0.51 | 0.81 | 0.88 |
| 32 | 3.62 | O 72% | 1.38 | 1.25 | 1.81 | 1.48 |
| 33 | 3.70 | O 60% | 1.46 | 0.71 | 1.27 | 1.15 |
| 34 | 3.72 | O 75% | 0.81 | 0.24 | 1.31 | 0.79 |
| 35 | 3.85 | O 66% | 1.27 | 1.35 | 1.41 | 1.34 |
| 36 | 3.92 | O 57% | 0.81 | 0.22 | 0.25 | 0.42 |
| 37 | 3.97 | O 73% | 1.06 | 0.73 | 1.38 | 1.06 |
| 38 | 4.09 | O 68% | 1.30 | 1.00 | 0.93 | 1.08 |
| 39 | 4.13 | O 49% | 1.17 | 0.33 | 0.83 | 0.78 |
| 40 | 4.26 | O 60% | 1.53 | 1.12 | 1.06 | 1.23 |
| 41 | 4.33 | O 65% | 2.23 | 1.28 | 2.23 | 1.91 |
| 42 | 4.44 | O 70% | 1.79 | 1.43 | 0.68 | 1.30 |
| 43 | 4.51 | O 58% | 0.99 | 0.64 | 0.61 | 0.75 |
| 44 | 4.57 | O 73% | 0.92 | 1.47 | 1.21 | 1.20 |
| 45 | 4.64 | O 65% | 1.20 | 1.21 | 0.62 | 1.01 |
| 46 | 4.71 | O 62% | 1.08 | 1.02 | 0.79 | 0.96 |
| 47 | 4.89 | O 75% | 1.20 | 1.40 | 1.64 | 1.42 |
| 48 | 4.93 | O 70% | 1.74 | 1.12 | 1.17 | 1.34 |
| 49 | 5.03 | O 54% | 0.67 | 1.72 | 0.42 | 0.94 |
| 50 | 5.09 | O 68% | 1.47 | 1.11 | 1.13 | 1.23 |
| 51 | 5.16 | O 64% | 0.84 | 1.91 | 0.95 | 1.24 |
| 52 | 5.26 | O 64% | 2.04 | 1.27 | 0.90 | 1.40 |
| 53 | 5.36 | O 44% | 1.16 | 1.38 | 0.84 | 1.13 |
| 54 | 5.54 | O 69% | 1.25 | 1.61 | 1.43 | 1.43 |
| 55 | 5.59 | O 79% | 2.18 | 2.57 | 2.60 | 2.45 |
| 56 | 5.82 | O 63% | 1.44 | 2.00 | 1.24 | 1.56 |
| 57 | 6.04 | O 59% | 0.16 | 1.13 | 0.62 | 0.64 |
| 58 | 6.21 | O 62% | 0.78 | 1.35 | 0.45 | 0.86 |
| 59 | 6.87 | O 81% | 0.36 | 0.24 | 0.08 | 0.23 |
| 60 | 6.91 | O 77% | 0.93 | 0.68 | 0.69 | 0.76 |
| 61 | 7.06 | O 73% | 0.64 | 0.67 | 0.45 | 0.59 |
| 62 | 7.10 | O 79% | 1.00 | 0.65 | 0.62 | 0.76 |
| 63 | 7.20 | O 82% | 0.73 | 0.65 | 0.85 | 0.74 |
| 64 | 7.28 | O 78% | 0.77 | 0.46 | 0.81 | 0.68 |
| 65 | 7.30 | O 80% | 0.43 | 0.39 | 0.23 | 0.35 |
| 66 | 7.41 | O 82% | 0.85 | 0.75 | 0.69 | 0.77 |
| 67 | 7.50 | O 79% | 1.61 | 0.77 | 1.80 | 1.39 |
| 68 | 7.74 | O 78% | 0.42 | 0.21 | 0.40 | 0.34 |
| 69 | 7.90 | O 80% | 0.93 | 0.51 | 0.84 | 0.76 |
| 70 | 8.19 | O 82% | 0.40 | −0.05 | 0.08 | 0.14 |
| 71 | 8.30 | O 81% | 0.71 | 0.30 | 0.54 | 0.52 |
| 72 | 8.47 | O 79% | 0.32 | −0.01 | 0.15 | 0.15 |
| 73 | 9.58 | O 97% | 0.16 | 0.27 | 0.01 | 0.15 |
| 74 | 9.76 | O 97% | 0.13 | 0.18 | 0.23 | 0.18 |
| 75 | 9.81 | O 96% | 0.20 | 0.27 | 0.15 | 0.20 |
| 76 | 9.95 | O 98% | 0.05 | 0.26 | 0.11 | 0.14 |
| 77 | 10.18 | O 94% | 0.24 | 0.17 | 0.37 | 0.26 |
| 78 | 10.28 | O 95% | 0.26 | 0.12 | 0.00 | 0.13 |
| 79 | 10.35 | O 89% | 0.09 | 0.11 | −0.01 | 0.06 |
| 80 | 10.51 | O 85% | −0.08 | −0.06 | −0.06 | −0.07 |
| 81 | 10.56 | O 86% | 0.01 | 0.13 | 0.13 | 0.09 |
| 82 | 10.58 | O 87% | 0.00 | 0.00 | −0.01 | 0.00 |
| 83 | 10.64 | O 85% | 0.23 | 0.19 | 0.09 | 0.17 |
| 84 | 10.71 | O 83% | −0.10 | 0.06 | 0.17 | 0.04 |
| 85 | 10.75 | O 86% | 0.18 | 0.08 | 0.11 | 0.12 |
| 86 | 10.78 | O 84% | 0.16 | −0.03 | 0.03 | 0.05 |
| 87 | 10.88 | O 90% | 0.31 | 0.20 | 0.23 | 0.25 |
| 88 | 10.91 | O 84% | 0.03 | 0.07 | 0.17 | 0.09 |
| 89 | 10.95 | O 84% | −0.04 | −0.29 | 0.01 | −0.10 |
| 90 | 10.98 | O 82% | 0.05 | 0.11 | 0.08 | 0.08 |
| 91 | 11.01 | O 84% | 0.07 | 0.05 | 0.16 | 0.09 |
| 92 | 11.06 | O 82% | 0.07 | 0.18 | 0.21 | 0.16 |
| 93 | 11.12 | O 84% | 0.30 | 0.29 | 0.23 | 0.28 |
| 94 | 11.20 | O 84% | 0.07 | 0.11 | 0.17 | 0.11 |
| 95 | 11.23 | O 87% | 0.05 | 0.12 | 0.15 | 0.11 |
| 96 | 11.25 | O 88% | 0.17 | 0.28 | 0.30 | 0.25 |
| 97 | 11.29 | O 82% | 0.28 | 0.16 | 0.18 | 0.20 |
| 98 | 11.32 | O 83% | 0.30 | 0.29 | 0.30 | 0.30 |
| 99 | 11.39 | O 80% | 0.17 | 0.17 | 0.23 | 0.19 |
| 100 | 11.44 | O 87% | 0.22 | 0.17 | 0.34 | 0.24 |
| 101 | 11.46 | O 82% | 0.16 | 0.23 | 0.14 | 0.18 |
| 102 | 11.59 | O 90% | 0.19 | 0.44 | 0.32 | 0.31 |
| 103 | 11.65 | O 84% | 0.44 | 0.14 | 0.20 | 0.26 |
| 104 | 11.66 | O 87% | 0.26 | 0.32 | 0.39 | 0.32 |
| 105 | 11.74 | O 84% | 0.20 | 0.33 | 0.42 | 0.32 |
| 106 | 11.82 | O 83% | 0.39 | 0.36 | 0.76 | 0.51 |
| 107 | 12.00 | O 78% | 0.43 | 0.43 | 0.72 | 0.53 |
| 108 | 12.96 | O 82% | 0.73 | 0.20 | 0.56 | 0.49 |
| 109 | 13.14 | O 82% | 0.20 | 0.26 | 0.40 | 0.29 |
| 110 | 13.64 | O 81% | 0.85 | 0.47 | 0.78 | 0.70 |
| 111 | 15.69 | Cr 58% | 0.50 | 0.73 | −0.02 | 0.40 |
| 112 | 16.51 | Cr 51% | 0.62 | 0.73 | 0.24 | 0.53 |
| 113 | 17.42 | O 59% | 0.68 | 0.57 | 0.47 | 0.57 |
| 114 | 19.13 | O 71% | 0.69 | 0.27 | 0.29 | 0.42 |
| 115 | 21.53 | O 75% | −0.03 | 0.13 | 0.01 | 0.04 |
| 116 | 22.83 | O 75% | 0.04 | 0.13 | −0.17 | 0.00 |
| 117 | 23.39 | O 70% | 0.11 | 0.18 | 0.03 | 0.11 |
| 118 | 23.72 | O 71% | −0.01 | 0.22 | −0.16 | 0.02 |
| 119 | 23.85 | O 74% | 0.23 | 0.21 | 0.12 | 0.18 |
| 120 | 24.69 | O 77% | 0.18 | 0.20 | 0.18 | 0.19 |
| 121 | 24.77 | O 80% | 0.26 | 0.18 | 0.25 | 0.23 |
| 122 | 25.64 | O 83% | 0.24 | 0.11 | 0.52 | 0.29 |
| 123 | 27.23 | O 82% | 0.17 | 0.09 | 0.18 | 0.15 |
| 124 | 27.29 | O 85% | 0.18 | 0.09 | 0.16 | 0.14 |
| 125 | 27.58 | O 78% | 0.01 | 0.14 | 0.07 | 0.07 |
| 126 | 27.60 | O 82% | 0.07 | 0.14 | 0.02 | 0.08 |
| 127 | 27.76 | O 78% | 0.06 | 0.10 | 0.00 | 0.06 |
| 128 | 27.81 | O 83% | 0.11 | 0.20 | 0.08 | 0.13 |
| 129 | 27.89 | O 83% | 0.11 | 0.12 | 0.03 | 0.09 |
| 130 | 28.00 | O 77% | 0.12 | 0.18 | 0.11 | 0.13 |
| 131 | 28.14 | O 75% | 0.12 | 0.14 | 0.03 | 0.10 |
| 132 | 28.16 | O 74% | 0.15 | 0.07 | 0.07 | 0.10 |
| 133 | 28.18 | O 69% | 0.23 | 0.16 | 0.13 | 0.17 |
| 134 | 28.27 | O 72% | 0.20 | 0.18 | 0.14 | 0.17 |
| 135 | 28.33 | O 77% | 0.17 | 0.06 | 0.08 | 0.10 |
| 136 | 28.38 | O 78% | 0.12 | 0.09 | 0.05 | 0.08 |
| 137 | 28.54 | O 76% | 0.07 | 0.14 | 0.05 | 0.09 |
| 138 | 28.61 | O 72% | 0.17 | 0.15 | 0.00 | 0.11 |
| 139 | 28.67 | O 78% | 0.12 | 0.11 | 0.05 | 0.09 |
| 140 | 28.79 | O 70% | 0.20 | 0.16 | 0.11 | 0.16 |
| 141 | 28.82 | O 73% | 0.11 | 0.11 | 0.07 | 0.10 |
| 142 | 28.88 | O 75% | 0.04 | 0.06 | −0.04 | 0.02 |
| 143 | 29.01 | O 76% | 0.11 | 0.11 | 0.07 | 0.10 |
| 144 | 29.09 | O 75% | 0.12 | 0.09 | 0.08 | 0.10 |
| 145 | 29.10 | O 78% | 0.17 | 0.16 | 0.07 | 0.13 |
| 146 | 30.02 | O 71% | 0.07 | 0.06 | 0.03 | 0.06 |
| 147 | 30.25 | O 71% | 0.09 | 0.03 | 0.07 | 0.06 |
| 148 | 30.46 | O 72% | 0.06 | 0.06 | 0.15 | 0.09 |
| 149 | 30.60 | O 70% | 0.10 | 0.05 | 0.06 | 0.07 |
| 150 | 30.67 | O 71% | 0.06 | 0.17 | 0.02 | 0.08 |

Over the whole mesh, with the branches numbered by frequency at each wave vector:

| Branch | Range (THz) | Mean γ | Its standard deviation | Heat capacity at 300 K (k) | Mostly |
| --- | --- | --- | --- | --- | --- |
| 1 | 0.22 to 1.01 | −1.27 | 1.93 | 0.999 | O 49% |
| 2 | 0.26 to 1.22 | 0.06 | 0.93 | 0.998 | O 45% |
| 3 | 0.35 to 1.32 | 0.40 | 0.94 | 0.997 | O 50% |
| 4 | 1.12 to 1.47 | 0.87 | 0.94 | 0.996 | O 52% |
| 5 | 1.26 to 1.58 | 1.11 | 0.86 | 0.996 | O 52% |
| 6 | 1.44 to 1.68 | 1.11 | 0.83 | 0.995 | O 54% |
| 7 | 1.52 to 1.82 | 1.47 | 0.93 | 0.994 | O 55% |
| 8 | 1.62 to 1.87 | 1.18 | 0.72 | 0.993 | O 55% |
| 9 | 1.70 to 1.95 | 0.94 | 0.53 | 0.993 | O 55% |
| 10 | 1.83 to 2.02 | 1.13 | 0.68 | 0.992 | O 55% |
| 11 | 1.91 to 2.11 | 1.01 | 0.44 | 0.991 | O 55% |
| 12 | 1.99 to 2.19 | 0.91 | 0.43 | 0.991 | O 54% |
| 13 | 2.10 to 2.29 | 0.91 | 0.41 | 0.990 | O 55% |
| 14 | 2.18 to 2.37 | 1.01 | 0.38 | 0.989 | O 56% |
| 15 | 2.26 to 2.45 | 0.90 | 0.36 | 0.988 | O 56% |
| 16 | 2.38 to 2.54 | 0.72 | 0.30 | 0.987 | O 56% |
| 17 | 2.45 to 2.62 | 0.72 | 0.35 | 0.986 | O 56% |
| 18 | 2.53 to 2.71 | 0.70 | 0.29 | 0.985 | O 56% |
| 19 | 2.63 to 2.77 | 0.84 | 0.29 | 0.985 | O 59% |
| 20 | 2.69 to 2.85 | 0.93 | 0.30 | 0.984 | O 59% |
| 21 | 2.77 to 2.92 | 0.85 | 0.29 | 0.983 | O 59% |
| 22 | 2.85 to 2.98 | 0.86 | 0.29 | 0.982 | O 59% |
| 23 | 2.93 to 3.07 | 0.87 | 0.24 | 0.981 | O 60% |
| 24 | 2.99 to 3.16 | 0.82 | 0.25 | 0.980 | O 62% |
| 25 | 3.06 to 3.21 | 0.78 | 0.22 | 0.979 | O 62% |
| 26 | 3.17 to 3.28 | 0.90 | 0.27 | 0.978 | O 62% |
| 27 | 3.24 to 3.36 | 0.95 | 0.24 | 0.977 | O 62% |
| 28 | 3.28 to 3.45 | 1.01 | 0.26 | 0.976 | O 63% |
| 29 | 3.34 to 3.48 | 1.01 | 0.20 | 0.975 | O 62% |
| 30 | 3.40 to 3.56 | 1.10 | 0.19 | 0.975 | O 62% |
| 31 | 3.48 to 3.61 | 1.13 | 0.20 | 0.974 | O 64% |
| 32 | 3.54 to 3.68 | 1.12 | 0.21 | 0.973 | O 65% |
| 33 | 3.61 to 3.74 | 1.12 | 0.17 | 0.972 | O 67% |
| 34 | 3.67 to 3.81 | 1.06 | 0.21 | 0.971 | O 64% |
| 35 | 3.74 to 3.88 | 1.04 | 0.20 | 0.970 | O 63% |
| 36 | 3.81 to 3.95 | 0.95 | 0.25 | 0.968 | O 63% |
| 37 | 3.89 to 4.04 | 1.01 | 0.21 | 0.967 | O 61% |
| 38 | 3.95 to 4.12 | 1.05 | 0.23 | 0.966 | O 61% |
| 39 | 4.07 to 4.22 | 1.13 | 0.17 | 0.964 | O 60% |
| 40 | 4.17 to 4.36 | 1.11 | 0.18 | 0.962 | O 60% |
| 41 | 4.27 to 4.44 | 1.12 | 0.20 | 0.960 | O 62% |
| 42 | 4.38 to 4.54 | 1.18 | 0.21 | 0.959 | O 65% |
| 43 | 4.50 to 4.63 | 1.28 | 0.25 | 0.957 | O 65% |
| 44 | 4.57 to 4.69 | 1.32 | 0.25 | 0.956 | O 64% |
| 45 | 4.62 to 4.78 | 1.20 | 0.21 | 0.954 | O 65% |
| 46 | 4.71 to 4.86 | 1.16 | 0.19 | 0.952 | O 65% |
| 47 | 4.82 to 4.95 | 1.20 | 0.17 | 0.951 | O 67% |
| 48 | 4.89 to 5.02 | 1.18 | 0.16 | 0.949 | O 64% |
| 49 | 4.96 to 5.11 | 1.25 | 0.16 | 0.948 | O 64% |
| 50 | 5.03 to 5.17 | 1.16 | 0.18 | 0.946 | O 64% |
| 51 | 5.15 to 5.35 | 1.23 | 0.22 | 0.944 | O 62% |
| 52 | 5.20 to 5.43 | 1.34 | 0.30 | 0.942 | O 64% |
| 53 | 5.30 to 5.51 | 1.42 | 0.26 | 0.940 | O 64% |
| 54 | 5.44 to 5.78 | 1.42 | 0.29 | 0.936 | O 63% |
| 55 | 5.61 to 5.90 | 1.76 | 0.24 | 0.932 | O 68% |
| 56 | 5.80 to 6.13 | 1.31 | 0.30 | 0.928 | O 64% |
| 57 | 6.06 to 6.26 | 0.72 | 0.12 | 0.922 | O 61% |
| 58 | 6.19 to 6.53 | 0.77 | 0.16 | 0.919 | O 58% |
| 59 | 6.76 to 6.91 | 0.46 | 0.14 | 0.906 | O 78% |
| 60 | 6.90 to 7.00 | 0.58 | 0.14 | 0.903 | O 77% |
| 61 | 6.94 to 7.09 | 0.56 | 0.15 | 0.901 | O 78% |
| 62 | 7.10 to 7.19 | 0.74 | 0.25 | 0.898 | O 78% |
| 63 | 7.17 to 7.29 | 0.80 | 0.19 | 0.895 | O 76% |
| 64 | 7.25 to 7.38 | 0.63 | 0.18 | 0.894 | O 78% |
| 65 | 7.30 to 7.47 | 0.70 | 0.22 | 0.891 | O 77% |
| 66 | 7.39 to 7.54 | 0.85 | 0.28 | 0.889 | O 78% |
| 67 | 7.50 to 7.70 | 0.77 | 0.34 | 0.885 | O 78% |
| 68 | 7.67 to 7.87 | 0.45 | 0.09 | 0.881 | O 78% |
| 69 | 7.84 to 8.00 | 0.45 | 0.11 | 0.877 | O 78% |
| 70 | 8.05 to 8.20 | 0.27 | 0.07 | 0.870 | O 81% |
| 71 | 8.20 to 8.40 | 0.46 | 0.06 | 0.866 | O 80% |
| 72 | 8.34 to 8.54 | 0.36 | 0.08 | 0.861 | O 81% |
| 73 | 9.55 to 9.64 | 0.10 | 0.02 | 0.825 | O 97% |
| 74 | 9.72 to 9.79 | 0.18 | 0.01 | 0.820 | O 96% |
| 75 | 9.78 to 9.83 | 0.21 | 0.01 | 0.818 | O 96% |
| 76 | 9.89 to 9.94 | 0.15 | 0.02 | 0.814 | O 97% |
| 77 | 10.12 to 10.20 | 0.25 | 0.01 | 0.806 | O 95% |
| 78 | 10.24 to 10.33 | 0.10 | 0.02 | 0.802 | O 94% |
| 79 | 10.35 to 10.43 | 0.05 | 0.07 | 0.799 | O 87% |
| 80 | 10.42 to 10.54 | −0.03 | 0.08 | 0.795 | O 86% |
| 81 | 10.51 to 10.57 | 0.03 | 0.04 | 0.793 | O 86% |
| 82 | 10.55 to 10.64 | 0.06 | 0.07 | 0.791 | O 86% |
| 83 | 10.63 to 10.70 | 0.10 | 0.06 | 0.789 | O 85% |
| 84 | 10.68 to 10.75 | 0.08 | 0.06 | 0.787 | O 85% |
| 85 | 10.73 to 10.80 | 0.09 | 0.06 | 0.786 | O 85% |
| 86 | 10.76 to 10.85 | 0.10 | 0.06 | 0.784 | O 84% |
| 87 | 10.83 to 10.89 | 0.10 | 0.06 | 0.782 | O 85% |
| 88 | 10.88 to 10.94 | 0.10 | 0.06 | 0.781 | O 85% |
| 89 | 10.92 to 10.98 | 0.10 | 0.06 | 0.779 | O 85% |
| 90 | 10.96 to 11.03 | 0.08 | 0.06 | 0.778 | O 84% |
| 91 | 11.00 to 11.07 | 0.13 | 0.07 | 0.776 | O 85% |
| 92 | 11.06 to 11.12 | 0.20 | 0.06 | 0.774 | O 84% |
| 93 | 11.10 to 11.17 | 0.21 | 0.04 | 0.773 | O 84% |
| 94 | 11.15 to 11.20 | 0.24 | 0.05 | 0.771 | O 85% |
| 95 | 11.19 to 11.26 | 0.20 | 0.04 | 0.770 | O 84% |
| 96 | 11.24 to 11.31 | 0.16 | 0.04 | 0.768 | O 85% |
| 97 | 11.25 to 11.37 | 0.17 | 0.03 | 0.767 | O 85% |
| 98 | 11.30 to 11.39 | 0.19 | 0.04 | 0.765 | O 85% |
| 99 | 11.36 to 11.43 | 0.22 | 0.03 | 0.764 | O 85% |
| 100 | 11.39 to 11.47 | 0.25 | 0.04 | 0.762 | O 84% |
| 101 | 11.45 to 11.55 | 0.23 | 0.05 | 0.760 | O 83% |
| 102 | 11.53 to 11.62 | 0.24 | 0.05 | 0.757 | O 85% |
| 103 | 11.58 to 11.70 | 0.28 | 0.05 | 0.755 | O 85% |
| 104 | 11.63 to 11.74 | 0.30 | 0.03 | 0.753 | O 84% |
| 105 | 11.71 to 11.80 | 0.38 | 0.04 | 0.751 | O 83% |
| 106 | 11.81 to 11.91 | 0.44 | 0.06 | 0.747 | O 84% |
| 107 | 11.93 to 12.02 | 0.58 | 0.06 | 0.743 | O 81% |
| 108 | 12.95 to 13.05 | 0.46 | 0.02 | 0.706 | O 81% |
| 109 | 13.13 to 13.24 | 0.32 | 0.02 | 0.700 | O 82% |
| 110 | 13.55 to 13.71 | 0.71 | 0.01 | 0.683 | O 82% |
| 111 | 15.68 to 15.72 | 0.41 | 0.00 | 0.606 | Cr 58% |
| 112 | 16.50 to 16.54 | 0.53 | 0.00 | 0.576 | Cr 51% |
| 113 | 17.42 to 17.45 | 0.57 | 0.00 | 0.543 | O 59% |
| 114 | 19.13 to 19.15 | 0.42 | 0.00 | 0.483 | O 71% |
| 115 | 21.43 to 21.73 | 0.05 | 0.01 | 0.402 | O 75% |
| 116 | 22.55 to 22.99 | 0.02 | 0.02 | 0.366 | O 75% |
| 117 | 23.28 to 23.74 | 0.08 | 0.01 | 0.346 | O 70% |
| 118 | 23.40 to 23.89 | 0.08 | 0.02 | 0.340 | O 72% |
| 119 | 23.89 to 24.58 | 0.14 | 0.04 | 0.326 | O 74% |
| 120 | 24.56 to 24.92 | 0.22 | 0.03 | 0.310 | O 80% |
| 121 | 24.76 to 25.70 | 0.21 | 0.05 | 0.297 | O 79% |
| 122 | 25.59 to 26.13 | 0.25 | 0.07 | 0.286 | O 83% |
| 123 | 27.22 to 27.27 | 0.14 | 0.01 | 0.250 | O 86% |
| 124 | 27.29 to 27.47 | 0.14 | 0.01 | 0.247 | O 80% |
| 125 | 27.58 to 27.66 | 0.07 | 0.01 | 0.241 | O 80% |
| 126 | 27.61 to 27.77 | 0.07 | 0.01 | 0.240 | O 82% |
| 127 | 27.76 to 27.83 | 0.07 | 0.01 | 0.237 | O 83% |
| 128 | 27.82 to 27.94 | 0.10 | 0.02 | 0.236 | O 83% |
| 129 | 27.90 to 28.02 | 0.12 | 0.02 | 0.234 | O 78% |
| 130 | 27.97 to 28.11 | 0.12 | 0.02 | 0.232 | O 75% |
| 131 | 28.04 to 28.16 | 0.13 | 0.01 | 0.230 | O 75% |
| 132 | 28.14 to 28.23 | 0.13 | 0.02 | 0.229 | O 74% |
| 133 | 28.18 to 28.31 | 0.12 | 0.01 | 0.227 | O 75% |
| 134 | 28.25 to 28.36 | 0.12 | 0.02 | 0.226 | O 75% |
| 135 | 28.32 to 28.44 | 0.12 | 0.02 | 0.225 | O 73% |
| 136 | 28.37 to 28.51 | 0.10 | 0.01 | 0.223 | O 73% |
| 137 | 28.44 to 28.63 | 0.11 | 0.02 | 0.221 | O 73% |
| 138 | 28.56 to 28.69 | 0.10 | 0.02 | 0.220 | O 76% |
| 139 | 28.65 to 28.78 | 0.10 | 0.02 | 0.218 | O 75% |
| 140 | 28.71 to 28.82 | 0.09 | 0.02 | 0.217 | O 74% |
| 141 | 28.79 to 28.91 | 0.09 | 0.03 | 0.215 | O 75% |
| 142 | 28.84 to 28.98 | 0.09 | 0.02 | 0.214 | O 76% |
| 143 | 28.91 to 29.03 | 0.10 | 0.02 | 0.213 | O 77% |
| 144 | 28.99 to 29.10 | 0.12 | 0.01 | 0.211 | O 76% |
| 145 | 29.15 to 30.08 | 0.07 | 0.02 | 0.196 | O 72% |
| 146 | 30.01 to 30.23 | 0.05 | 0.01 | 0.191 | O 71% |
| 147 | 30.11 to 30.42 | 0.06 | 0.02 | 0.187 | O 71% |
| 148 | 30.42 to 30.52 | 0.09 | 0.01 | 0.185 | O 71% |
| 149 | 30.56 to 30.93 | 0.09 | 0.01 | 0.180 | O 71% |
| 150 | 30.68 to 31.18 | 0.08 | 0.01 | 0.176 | O 71% |

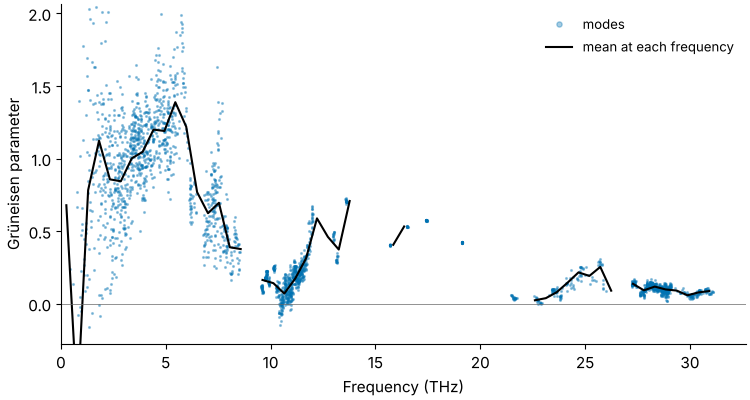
The volume Grüneisen parameters of 2,500 modes of S5 picked at random from the mesh, of which 32 lie outside the plot. A positive one softens as the crystal swells. Modes with a negative one hold 3.2% of the heat capacity at 300 K.

#### Expansion to first order

Warming at a fixed cell builds up a thermal pressure, positive in compression, whose slope with temperature is Σ c·γᵢ/V over the modes, where c is a mode's heat capacity. Letting the cell yield turns that into α = S·Σ c·γ/V. At 300 K, Cv = 2.1819 k per atom and V = 15.353 Å³ per atom, so Cv/V = 1.9622 MPa/K.

| Direction | γ, weighted by heat capacity | Thermal pressure's slope (MPa/K) | α (10⁻⁶/K) |
| --- | --- | --- | --- |
| xx | 0.665 | 1.304 | 12.88 |
| yy | 0.680 | 1.335 | 15.34 |
| zz | 0.599 | 1.175 | 18.67 |
| yz | −0.102 | −0.201 | 3.60 |
| xz | 0.024 | 0.047 | 1.62 |
| xy | 0.046 | 0.090 | 10.32 |

The first three add up to a volume coefficient of 46.9×10⁻⁶/K, and the shears are engineering strains. The tensor's principal values are 8.8, 17.1, 21.0×10⁻⁶/K. Zero-point motion alone swells the static cell by 0.79% in volume. The heat capacity at constant pressure adds T·V·α·C·α, which is 0.0198 k per atom at 300 K.

| T (K) | γ = αBV/Cv | α along a (10⁻⁶/K) | along b | along c | α volume | Volume over the static one (%) | Cp (J/(K mol of atoms)) |
| --- | --- | --- | --- | --- | --- | --- | --- |
| 30 | 0.699 | 0.47 | 3.65 | 1.83 | 6.21 | 0.794 | 2.120 |
| 40 | 0.783 | 1.71 | 5.40 | 3.96 | 11.06 | 0.803 | 3.368 |
| 50 | 0.824 | 3.05 | 6.94 | 6.04 | 15.75 | 0.816 | 4.561 |
| 75 | 0.839 | 5.91 | 9.89 | 10.18 | 25.18 | 0.868 | 7.168 |
| 100 | 0.805 | 7.91 | 11.77 | 13.04 | 31.53 | 0.940 | 9.360 |
| 125 | 0.766 | 9.30 | 12.99 | 15.06 | 35.87 | 1.024 | 11.196 |
| 150 | 0.733 | 10.28 | 13.82 | 16.51 | 38.94 | 1.118 | 12.717 |
| 200 | 0.682 | 11.56 | 14.90 | 18.38 | 42.90 | 1.323 | 15.078 |
| 250 | 0.645 | 12.35 | 15.57 | 19.47 | 45.30 | 1.544 | 16.873 |
| 300 | 0.616 | 12.87 | 16.04 | 20.15 | 46.88 | 1.775 | 18.306 |
| 350 | 0.594 | 13.25 | 16.38 | 20.60 | 48.00 | 2.012 | 19.466 |
| 400 | 0.577 | 13.52 | 16.63 | 20.92 | 48.80 | 2.254 | 20.407 |
| 450 | 0.564 | 13.73 | 16.83 | 21.14 | 49.41 | 2.500 | 21.173 |
| 500 | 0.553 | 13.89 | 16.98 | 21.32 | 49.88 | 2.748 | 21.799 |
| 600 | 0.539 | 14.11 | 17.20 | 21.55 | 50.53 | 3.251 | 22.743 |
| 700 | 0.529 | 14.26 | 17.34 | 21.70 | 50.96 | 3.758 | 23.408 |
| 800 | 0.523 | 14.36 | 17.44 | 21.80 | 51.25 | 4.269 | 23.895 |
| 900 | 0.518 | 14.43 | 17.51 | 21.87 | 51.45 | 4.783 | 24.268 |
| 1000 | 0.515 | 14.48 | 17.56 | 21.92 | 51.60 | 5.298 | 24.562 |

Under 30 K the mesh is too coarse for the few modes that count.

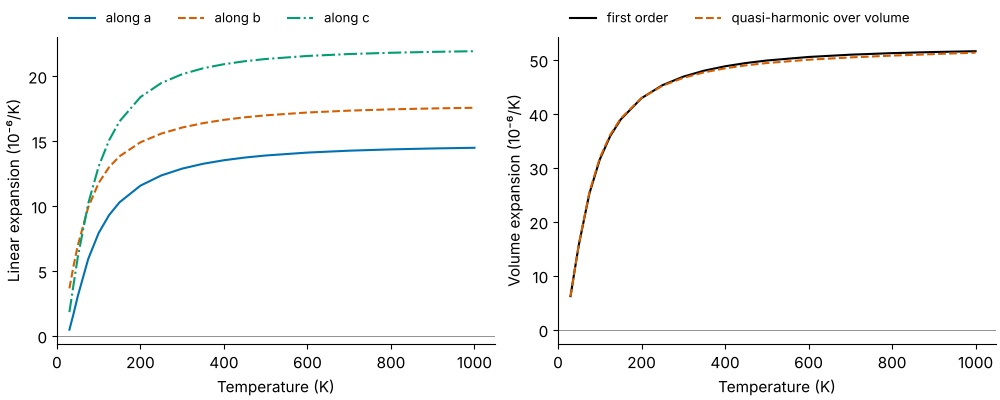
The coefficients of thermal expansion of S5, along the conventional cell's axes to first order (left) and of its volume (right). The quasi-harmonic curve ends where its least free energy leaves the volumes in the fit, or at 1,000 K.

#### The quasi-harmonic approximation over volume

At each of these volumes the cell's shape and the atoms were relaxed in the static potential, and the phonons were calculated again. Energies are in meV per atom, the static one being measured from the static minimum.

| Change (%) | Volume (Å³/atom) | Static energy | Static pressure (GPa) | Lowest mode (THz) | Mean (THz) | Phonons' free energy at 0 K | 300 K | 600 K | 900 K | In the fit |
| --- | --- | --- | --- | --- | --- | --- | --- | --- | --- | --- |
| −3.5 | 14.815 | 1.54 | 0.932 | 0.21 | 12.071 | 74.88 | 40.55 | −51.99 | −180.13 | yes |
| −2.0 | 15.046 | 0.50 | 0.524 | 0.21 | 12.023 | 74.59 | 39.90 | −53.17 | −181.86 | yes |
| −1.0 | 15.199 | 0.12 | 0.260 | 0.21 | 11.992 | 74.39 | 39.48 | −53.94 | −183.00 | yes |
| 0.0 | 15.353 | 0.00 | 0.000 | 0.23 | 11.960 | 74.20 | 39.04 | −54.74 | −184.18 | yes |
| 1.0 | 15.506 | 0.12 | −0.255 | 0.22 | 11.929 | 74.00 | 38.60 | −55.56 | −185.38 | yes |
| 2.0 | 15.660 | 0.49 | −0.508 | 0.22 | 11.897 | 73.80 | 38.13 | −56.41 | −186.63 | yes |
| 3.5 | 15.890 | 1.49 | −0.889 | 0.23 | 11.849 | 73.50 | 37.42 | −57.72 | −188.57 | yes |
| 5.0 | 16.120 | 3.06 | −1.299 | 0.24 | 11.799 | 73.19 | 36.75 | −58.94 | −190.35 | yes |
| 7.0 | 16.427 | 6.11 | −1.882 | 0.23 | 11.728 | 72.75 | 35.83 | −60.57 | −192.74 | yes |
| 9.5 | 16.811 | 8.56 | −2.087 | 0.16 | 11.666 | 72.37 | 34.69 | −62.74 | −195.96 | no |

Modes that are imaginary or under 0.1 THz are left out of the sums, and take their entropy with them. So the fit uses the longest run of volumes round the static one in which a real lowest mode keeps a third of its frequency, the share that is left out changes by under 0.05%, the cell relaxed, and the results lie on smooth curves.

The static energy is fitted by a third-order Birch–Murnaghan curve, which gives the calculated pressures within 0.05 GPa, and the phonons' free energy by a parabola, which misses it at 300 K by at most 0.030 meV per atom. Their sum F is least at the equilibrium volume. There B = V·∂²F/∂V², α = (∂s/∂V)/B with s the entropy, and Cp = Cv + T·V·B·α².

| T (K) | Volume (Å³/atom) | B (GPa) | α volume (10⁻⁶/K) | The same to first order | Cp (J/(K mol of atoms)) |
| --- | --- | --- | --- | --- | --- |
| 0 | 15.4831 | 26.1 | 0.0 | 0.0 | 0.000 |
| 50 | 15.4871 | 26.2 | 15.8 | 15.8 | 4.610 |
| 75 | 15.4955 | 26.2 | 25.4 | 25.2 | 7.221 |
| 100 | 15.5064 | 26.2 | 31.8 | 31.5 | 9.410 |
| 125 | 15.5197 | 26.2 | 36.1 | 35.9 | 11.243 |
| 150 | 15.5342 | 26.2 | 39.1 | 38.9 | 12.760 |
| 200 | 15.5665 | 26.3 | 42.9 | 42.9 | 15.116 |
| 250 | 15.6007 | 26.4 | 45.2 | 45.3 | 16.907 |
| 300 | 15.6366 | 26.4 | 46.7 | 46.9 | 18.338 |
| 350 | 15.6737 | 26.5 | 47.7 | 48.0 | 19.497 |
| 400 | 15.7116 | 26.6 | 48.4 | 48.8 | 20.437 |
| 450 | 15.7498 | 26.7 | 49.0 | 49.4 | 21.201 |
| 500 | 15.7885 | 26.7 | 49.4 | 49.9 | 21.826 |
| 600 | 15.8671 | 26.8 | 50.0 | 50.5 | 22.770 |
| 700 | 15.9473 | 26.9 | 50.5 | 51.0 | 23.438 |
| 800 | 16.0279 | 27.0 | 50.8 | 51.2 | 23.930 |
| 900 | 16.1101 | 27.0 | 51.1 | 51.5 | 24.308 |
| 1000 | 16.1927 | 27.1 | 51.3 | 51.6 | 24.611 |

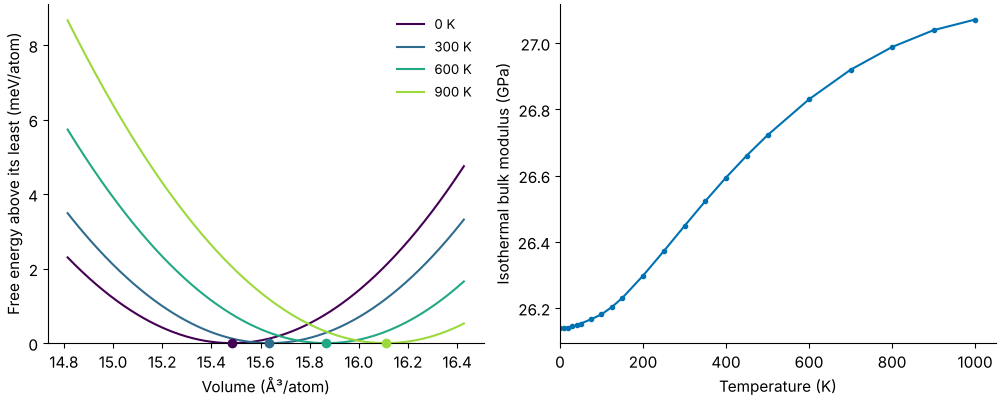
The fitted quasi-harmonic free energy of S5 against volume, each curve measured from its own lowest value, with a dot on each minimum that lies inside the range (left). The bulk modulus is the curvature at the minimum (right).

#### Error bars

The first-order calculation was repeated with a supercell of 1050 atoms, a mesh of 6×6×4 and strains of ±1.0%. Its lowest mode is 0.12i THz. At 300 K the two runs give the following.

| Run | α along a (10⁻⁶/K) | along b | along c | α volume | γ = αBV/Cv | Static B (GPa) | Cp (J/(K mol of atoms)) | Entropy (J/(K mol of atoms)) |
| --- | --- | --- | --- | --- | --- | --- | --- | --- |
| Main | 12.87 | 16.04 | 20.15 | 46.88 | 0.62 | 25.78 | 18.31 | 22.51 |
| Repeated | 13.16 | 15.09 | 20.84 | 46.40 | 0.61 | 25.79 | 18.30 | 22.51 |

The fit over volume was repeated without an outer volume.

| Fit | B (GPa) | α volume (10⁻⁶/K) |
| --- | --- | --- |
| All volumes | 26.45 | 46.66 |
| Without the smallest | 26.31 | 47.25 |
| Without the largest | 25.47 | 49.37 |

| Value | Source | Arithmetic | Change |
| --- | --- | --- | --- |
| Volume expansion, first order (10⁻⁶/K) | supercell, mesh and strain | 46.40 − 46.88 | −0.48 |
| Volume expansion, first order (10⁻⁶/K) | the two theories | 46.66 − 46.88 | −0.22 |
| Volume expansion, quasi-harmonic over volume (10⁻⁶/K) | the two theories | 46.88 − 46.66 | 0.22 |
| Volume expansion, quasi-harmonic over volume (10⁻⁶/K) | the fit's range | 49.37 − 46.66 | 2.71 |
| Grüneisen parameter, αBV/Cv | supercell, mesh and strain | 0.61 − 0.62 | −0.01 |
| Grüneisen parameter, αBV/Cv | the two theories | −0.22 × 0.0131, which is BV/Cv in 10⁶ K | 0.00 |
| Cp (J/(K mol of atoms)) | supercell, mesh and strain | 18.30 − 18.31 | −0.01 |
| Cp (J/(K mol of atoms)) | the expansion's bar | 2 × 0.53/46.88 × 0.17, which is Cp − Cv | 0.00 |
| Vibrational entropy (J/(K mol of atoms)) | supercell, mesh and strain | 22.51 − 22.51 | 0.00 |
| Static bulk modulus (GPa) | supercell, mesh and strain | 25.79 − 25.78 | 0.01 |
| Bulk modulus, quasi-harmonic over volume (GPa) | the fit's range | 25.47 − 26.45 | −0.98 |

A value's bar is the root of the sum of the squares of its changes, and at least one in the last place that is printed.

### The polymorph's values

| At 300 K | Value | Error bar | The bar covers |
| --- | --- | --- | --- |
| Volume expansion, first order (10⁻⁶/K) | 46.9 | ±0.5 | supercell, mesh and strain; the two theories |
| Volume expansion, quasi-harmonic over volume (10⁻⁶/K) | 46.7 | ±2.7 | the two theories; the fit's range |
| Grüneisen parameter, αBV/Cv | 0.62 | ±0.01 | supercell, mesh and strain; the two theories |
| Cp (J/(K mol of atoms)) | 18.31 | ±0.01 | supercell, mesh and strain; the expansion's bar |
| Vibrational entropy (J/(K mol of atoms)) | 22.51 | ±0.01 | supercell, mesh and strain |
| Static bulk modulus (GPa) | 25.8 | ±0.1 | supercell, mesh and strain |
| Bulk modulus, quasi-harmonic over volume (GPa) | 26.4 | ±1.0 | the fit's range |
| Cp (J/(g K)) | 0.554 | ±0.001 | supercell, mesh and strain; the expansion's bar |
| Debye temperature of the hot limit, from the mean square frequency (K) | 950 | not calculated | nothing |

The linear expansion of S5 at 300 K, to first order and in 10⁻⁶/K, is:

| Run | Along a | Along b | Along c | Least principal value | Middle | Greatest |
| --- | --- | --- | --- | --- | --- | --- |
| Main | 12.9 | 16.0 | 20.1 | 8.8 | 17.1 | 21.0 |
| Repeated with other settings | 13.2 | 15.1 | 20.8 | 8.2 | 16.6 | 21.7 |

As a test, six supercells were drawn from the harmonic phonons' own distribution of displacements, with zero-point motion. This is the rms force that the harmonic constants miss in them, as a share of the whole, at the first of 100, 300 and 600 K where it passes 40%. The test's supercell is smaller than the phonons', and has harmonic constants of its own. A large share need not shift an element's mean frequency much.

| T (K) | All atoms of S5 | O | Cr | La |
| --- | --- | --- | --- | --- |
| 600 | 47% | 53% | 37% | 46% |

No bar covers anharmonicity beyond the quasi-harmonic level or the functional's error. In S5 47% of the rms force at 600 K isn't harmonic, so its values at that temperature and above are rough. No separate long-range electric term is added to the phonons, so the splitting of longitudinal from transverse optical modes is missing at Γ and rough near it. Values above room temperature assume that the phase survives.

The quasi-harmonic bulk modulus rises on warming here, which is suspect. The scan over volume keeps the shape of least static energy at each volume, and not that of least free energy. In another structure, where that was tested by freeing all six strains, it had left the expansion above 300 K too low. So the quasi-harmonic values are rough, most of all when hot.

## Inelastic neutron scattering of polymorph S5

The phonons here are calculated in the learned interatomic potential that was used for the structure search.

A neutron that creates a phonon loses that phonon's energy, so the scattering at each momentum transfer Q maps the spectrum. For one mode of angular frequency ω and eigenvector e, the strength is |Σ b·exp(−Q·U·Q/2)·(Q·e)/√m|²·(n + 1)·ħ/(2ω). Σ runs over the primitive cell's N atoms, b is the natural element's coherent scattering length in pymatgen's table, U the atom's mean square displacement, m its mass and n the mode's occupation. The dynamical matrix is taken at Q with the atoms' positions in its phases, so e already holds the phase factor through which the atoms interfere. S(Q, E) is the sum of the strengths in an energy bin, averaged over the directions of Q, and divided by N and by the bin's width. Modes under 0.1 THz are left out.

### Polymorph S5

The phonons are the learned potential's, from a supercell of 3000 atoms. In each of 40 shells of Q, 0.25 1/Å thick, 100 vectors were drawn at random. The table gives S(Q, E) in thousandths of fm² per meV and atom, averaged over ranges of Q in 1/Å. Empty rows are skipped. Below the optical modes the scattering comes from few of the vectors, and is the least sure. Warming fills the low modes, but its thermal factor also weakens every one-phonon line, so the warm spectrum can lie under the cold one at high energies.

| Energy (meV) | 20 K, Q 0 to 2 | 20 K, Q 2 to 4 | 20 K, Q 4 to 6 | 20 K, Q 6 to 8 | 20 K, Q 8 to 10 | 300 K, Q 2 to 10 |
| --- | --- | --- | --- | --- | --- | --- |
| 0.0 to 2.6 | 0.6 | 6.4 | 23.9 | 34.7 | 66.1 | 156.8 |
| 2.6 to 5.3 | 3.7 | 45.2 | 134.8 | 207.2 | 303.1 | 432.9 |
| 5.3 to 7.9 | 4.5 | 53.0 | 151.2 | 238.6 | 340.1 | 335.5 |
| 7.9 to 10.5 | 4.2 | 47.7 | 132.2 | 210.2 | 297.2 | 236.6 |
| 10.5 to 13.1 | 4.2 | 45.9 | 122.8 | 195.1 | 266.0 | 178.9 |
| 13.1 to 15.8 | 4.5 | 46.8 | 119.7 | 195.5 | 274.1 | 157.4 |
| 15.8 to 18.4 | 2.9 | 26.9 | 70.5 | 112.6 | 160.2 | 84.5 |
| 18.4 to 21.0 | 3.3 | 26.6 | 71.5 | 115.9 | 166.9 | 80.0 |
| 21.0 to 23.7 | 2.2 | 15.5 | 41.6 | 67.8 | 97.7 | 44.5 |
| 23.7 to 26.3 | 1.4 | 10.1 | 25.4 | 45.2 | 63.8 | 28.2 |
| 26.3 to 28.9 | 0.8 | 6.7 | 17.0 | 26.9 | 38.9 | 15.1 |
| 28.9 to 31.6 | 2.2 | 17.5 | 44.6 | 70.8 | 105.0 | 38.1 |
| 31.6 to 34.2 | 1.5 | 8.7 | 22.9 | 37.4 | 54.5 | 18.1 |
| 34.2 to 36.8 | 0.8 | 3.8 | 10.4 | 15.6 | 24.6 | 7.9 |
| 39.4 to 42.1 | 1.8 | 10.6 | 27.1 | 45.3 | 64.4 | 19.1 |
| 42.1 to 44.7 | 2.7 | 16.1 | 41.4 | 70.9 | 100.0 | 28.4 |
| 44.7 to 47.3 | 4.9 | 24.6 | 64.6 | 108.9 | 155.5 | 42.7 |
| 47.3 to 50.0 | 2.8 | 12.4 | 31.6 | 54.8 | 77.6 | 22.6 |
| 52.6 to 55.2 | 0.6 | 2.9 | 7.7 | 13.2 | 19.6 | 6.3 |
| 55.2 to 57.8 | 0.3 | 1.4 | 3.6 | 6.5 | 9.7 | 3.5 |
| 63.1 to 65.7 | 0.1 | 0.6 | 1.8 | 3.3 | 4.9 | 1.3 |
| 65.7 to 68.4 | 0.1 | 0.6 | 1.6 | 2.8 | 4.4 | 1.2 |
| 68.4 to 71.0 | 0.0 | 0.2 | 0.3 | 0.6 | 1.0 | 0.3 |
| 71.0 to 73.6 | 0.2 | 0.8 | 2.2 | 4.2 | 6.1 | 1.9 |
| 78.9 to 81.5 | 0.2 | 0.9 | 2.3 | 4.3 | 6.1 | 1.7 |
| 86.8 to 89.4 | 0.1 | 0.6 | 1.5 | 2.3 | 3.9 | 1.1 |
| 89.4 to 92.0 | 0.1 | 0.4 | 0.7 | 1.3 | 2.1 | 0.6 |
| 92.0 to 94.7 | 0.1 | 0.8 | 1.7 | 3.2 | 4.7 | 1.4 |
| 94.7 to 97.3 | 0.1 | 0.8 | 1.8 | 3.4 | 5.1 | 1.6 |
| 97.3 to 99.9 | 0.2 | 1.5 | 3.4 | 5.5 | 8.4 | 2.7 |
| 99.9 to 102.5 | 0.2 | 1.0 | 2.4 | 4.5 | 6.0 | 2.0 |
| 102.5 to 105.2 | 0.1 | 0.9 | 2.0 | 3.7 | 5.4 | 1.7 |
| 105.2 to 107.8 | 0.2 | 1.1 | 2.5 | 4.5 | 7.3 | 2.2 |
| 107.8 to 110.4 | 0.0 | 0.0 | 0.0 | 0.1 | 0.1 | 0.0 |
| 110.4 to 113.1 | 0.2 | 0.9 | 2.0 | 4.0 | 5.6 | 1.6 |
| 113.1 to 115.7 | 0.8 | 4.2 | 9.6 | 18.8 | 25.0 | 6.9 |
| 115.7 to 118.3 | 0.9 | 6.1 | 13.0 | 26.7 | 34.3 | 9.6 |
| 118.3 to 120.9 | 0.8 | 4.8 | 10.1 | 20.3 | 26.9 | 7.5 |
| 120.9 to 123.6 | 0.0 | 0.3 | 0.7 | 1.4 | 1.7 | 0.5 |
| 123.6 to 126.2 | 0.3 | 2.3 | 4.8 | 9.7 | 11.9 | 3.4 |
| 126.2 to 128.8 | 0.2 | 1.4 | 2.6 | 5.6 | 6.7 | 2.0 |
| 128.8 to 131.5 | 0.0 | 0.0 | 0.0 | 0.1 | 0.1 | 0.0 |

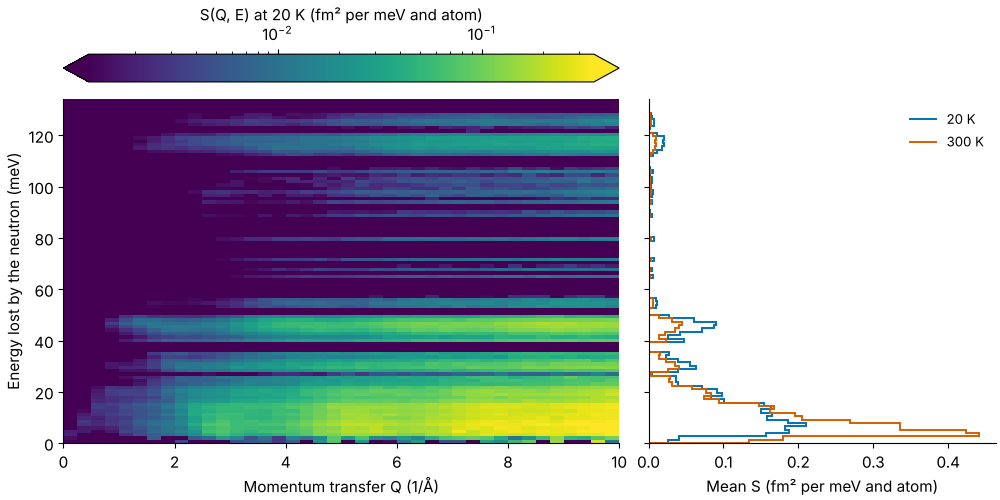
The coherent one-phonon scattering by a powder of S5 at 20 K (left, on a logarithmic scale), and its mean over Q from 2 to 10 1/Å at two temperatures (right). The speckle comes from sampling 100 vectors in each shell of Q.

These are the peaks of the mean spectrum at 20 K. A peak is a bin, 1.31 meV wide, that stands over three combined standard errors above the dip between it and any higher one. The search starts after the first bin that lies wholly above 0.1 THz, and at most the ten highest are listed.

| Energy (meV) | THz | S (fm² per meV and atom) | Standard error of S over ten batches of directions |
| --- | --- | --- | --- |
| 7.2 | 1.75 | 0.2098 | ±0.0020 |
| 13.8 | 3.34 | 0.1633 | ±0.0017 |
| 19.1 | 4.61 | 0.0987 | ±0.0011 |
| 29.6 | 7.15 | 0.0635 | ±0.0007 |
| 34.8 | 8.42 | 0.0272 | ±0.0008 |
| 40.1 | 9.69 | 0.0473 | ±0.0005 |
| 46.7 | 11.28 | 0.0899 | ±0.0004 |
| 54.6 | 13.19 | 0.0116 | ±0.0002 |
| 116.3 | 28.13 | 0.0210 | ±0.0003 |
| 119.0 | 28.77 | 0.0200 | ±0.0002 |

### Limits

As a test, six supercells were drawn from the harmonic phonons' own distribution of displacements, with zero-point motion. This is the rms force that the harmonic constants miss in them, as a share of the whole, at the first of 100, 300 and 600 K where it passes 40%. The test's supercell is smaller than the phonons', and has harmonic constants of its own. A large share need not shift an element's mean frequency much.

| T (K) | All atoms of S5 | O | Cr | La |
| --- | --- | --- | --- | --- |
| 600 | 47% | 53% | 37% | 46% |

The bars cover the sampling alone. Incoherent scattering, absorption, scattering by several phonons and the modes' widths are left out, as is which Q and E an instrument can reach. In S5 47% of the rms force at 600 K isn't harmonic, so its values at that temperature and above are rough. No separate long-range electric term is added to the phonons, so the splitting of longitudinal from transverse optical modes is missing at Γ and rough near it.

## Powder patterns and thermal motion of polymorph S5

DFT here is VASP in r²SCAN+rVV10.

The phonons here are calculated in the learned interatomic potential that was used for the structure search.

A powder pattern is how a laboratory would recognise the phase. The lines' places follow from the cell by Bragg's law, λ = 2d sin θ, and their strengths from the structure factor F = Σ f·exp(−2π² g·U·g)·exp(2πi g·r), summed over the atoms. Here g is the reciprocal vector of length 1/d, r an atom's place, U its tensor of mean square displacements, and f its scattering strength. For X-rays f starts at the atomic number and falls with sin θ/λ, and for neutrons it's a fixed length, which doesn't grow with the atomic number. Both come from standard tables for neutral, natural atoms. The wavelength is set to λ = 1.5406 Å (copper Kα₁) throughout.

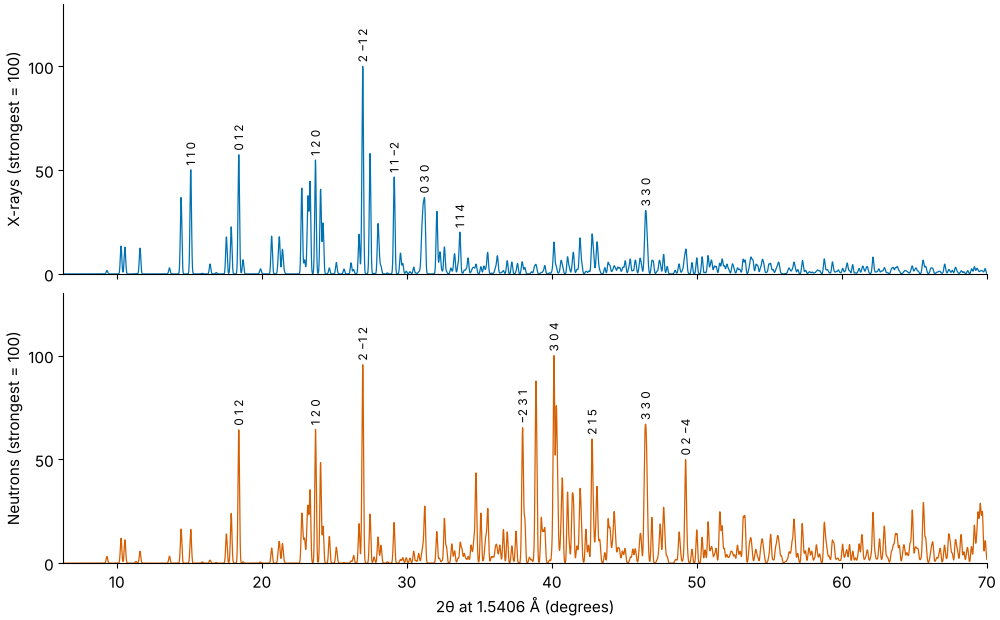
The calculated powder pattern of S5, for X-rays (top) and neutrons (bottom). Lines are given a full width of 0.12°, and some strong peaks are labelled, in the conventional cell of S5, by the reflection that adds the most at their top.

### Polymorph S5

DFT's static cell, in P1, has a = 8.936, b = 8.978 and c = 10.591 Å, with α = 72.1°, β = 68.9° and γ = 86.0°. The thermal strain comes from the learned potential's phonons in twelve strained cells. To first order it is the elastic compliance times Σ E·γ/V, where E is a mode's energy with its zero-point part, γ its Grüneisen tensor and V the volume. At 300 K that gives 0.51%, 0.61% and 0.73% along a, b and c. The cell then has a = 8.982, b = 9.033 and c = 10.669 Å, with α = 72.0°, β = 68.8° and γ = 85.9°, which is 1.8% larger in volume. The fractional coordinates are left as DFT's.

#### Thermal motion

An atom of mass m has U = Σ E·e·e*/(m·ω²), averaged over the mesh's wave vectors and summed over the branches, where E is a mode's energy with its zero-point part and e the atom's part of its eigenvector. These come from the learned potential's harmonic phonons, on a mesh of 8×8×6. A finite mesh misses a little of the longest waves' motion. At 300 K the distinct sites have the following, in Å², with B = 8π²U for the mean.

| Element and Wyckoff letter | x | y | z | Least U | Middle | Greatest | Mean U | B |
| --- | --- | --- | --- | --- | --- | --- | --- | --- |
| O a | 0.8132 | 0.6365 | 0.3436 | 0.0111 | 0.0203 | 0.0285 | 0.0200 | 1.58 |
| O a | 0.9833 | 0.2795 | 0.0328 | 0.0099 | 0.0210 | 0.0451 | 0.0253 | 2.00 |
| O a | 0.8271 | 0.1015 | 0.8426 | 0.0089 | 0.0119 | 0.0219 | 0.0142 | 1.12 |
| O a | 0.6011 | 0.5207 | 0.2603 | 0.0120 | 0.0143 | 0.0267 | 0.0176 | 1.39 |
| O a | 0.3725 | 0.6963 | 0.1687 | 0.0104 | 0.0314 | 0.0453 | 0.0290 | 2.29 |
| O a | 0.3145 | 0.9888 | 0.4753 | 0.0109 | 0.0197 | 0.0501 | 0.0269 | 2.12 |
| O a | 0.1386 | 0.4753 | 0.5727 | 0.0098 | 0.0441 | 0.0534 | 0.0358 | 2.82 |
| O a | 0.0888 | 0.1272 | 0.3226 | 0.0138 | 0.0197 | 0.0319 | 0.0218 | 1.72 |
| O a | 0.5741 | 0.4424 | 0.5430 | 0.0145 | 0.0227 | 0.0303 | 0.0225 | 1.77 |
| O a | 0.5950 | 0.1470 | 0.3186 | 0.0101 | 0.0299 | 0.0408 | 0.0270 | 2.13 |
| O a | 0.4217 | 0.7210 | 0.3923 | 0.0138 | 0.0312 | 0.0660 | 0.0370 | 2.92 |
| O a | 0.1771 | 0.5124 | 0.8320 | 0.0112 | 0.0273 | 0.0362 | 0.0249 | 1.96 |
| O a | 0.0802 | 0.8154 | 0.4074 | 0.0091 | 0.0134 | 0.0246 | 0.0157 | 1.24 |
| O a | 0.8041 | 0.3287 | 0.3812 | 0.0120 | 0.0210 | 0.0279 | 0.0203 | 1.60 |
| O a | 0.6401 | 0.8375 | 0.1360 | 0.0107 | 0.0231 | 0.0566 | 0.0301 | 2.38 |
| O a | 0.4670 | 0.1147 | 0.1257 | 0.0090 | 0.0328 | 0.0514 | 0.0310 | 2.45 |
| O a | 0.2641 | 0.3369 | 0.0522 | 0.0123 | 0.0144 | 0.0216 | 0.0161 | 1.27 |
| O a | 0.9783 | 0.9243 | 0.9978 | 0.0085 | 0.0142 | 0.0271 | 0.0166 | 1.31 |
| O a | 0.8879 | 0.6224 | 0.7678 | 0.0120 | 0.0251 | 0.0452 | 0.0274 | 2.16 |
| O a | 0.9982 | 0.2389 | 0.5529 | 0.0097 | 0.0169 | 0.0201 | 0.0156 | 1.23 |
| O a | 0.9030 | 0.9639 | 0.2591 | 0.0087 | 0.0133 | 0.0218 | 0.0146 | 1.15 |
| O a | 0.5555 | 0.5924 | 0.8529 | 0.0100 | 0.0228 | 0.0455 | 0.0261 | 2.06 |
| O a | 0.4288 | 0.7777 | 0.6648 | 0.0115 | 0.0215 | 0.0323 | 0.0217 | 1.72 |
| O a | 0.2372 | 0.0234 | 0.0629 | 0.0114 | 0.0196 | 0.0294 | 0.0201 | 1.59 |
| O a | 0.0191 | 0.5402 | 0.0891 | 0.0130 | 0.0218 | 0.0294 | 0.0214 | 1.69 |
| O a | 0.1465 | 0.1427 | 0.7642 | 0.0142 | 0.0306 | 0.0422 | 0.0290 | 2.29 |
| O a | 0.7651 | 0.4235 | 0.6927 | 0.0137 | 0.0270 | 0.0335 | 0.0248 | 1.95 |
| O a | 0.4763 | 0.2091 | 0.8615 | 0.0113 | 0.0283 | 0.0590 | 0.0329 | 2.60 |
| O a | 0.2839 | 0.7522 | 0.9348 | 0.0099 | 0.0240 | 0.0336 | 0.0225 | 1.78 |
| O a | 0.1029 | 0.4918 | 0.3339 | 0.0087 | 0.0246 | 0.0511 | 0.0281 | 2.22 |
| O a | 0.0382 | 0.8947 | 0.7333 | 0.0093 | 0.0357 | 0.0434 | 0.0295 | 2.33 |
| O a | 0.7247 | 0.3663 | 0.9626 | 0.0103 | 0.0323 | 0.0369 | 0.0265 | 2.09 |
| O a | 0.5646 | 0.9089 | 0.7949 | 0.0111 | 0.0206 | 0.0297 | 0.0205 | 1.62 |
| O a | 0.4668 | 0.1231 | 0.5880 | 0.0119 | 0.0197 | 0.0309 | 0.0208 | 1.64 |
| O a | 0.3261 | 0.3053 | 0.4066 | 0.0112 | 0.0145 | 0.0527 | 0.0261 | 2.06 |
| O a | 0.8287 | 0.9823 | 0.5299 | 0.0096 | 0.0199 | 0.0320 | 0.0205 | 1.62 |
| Cr a | 0.5053 | 0.6986 | 0.2375 | 0.0084 | 0.0129 | 0.0187 | 0.0133 | 1.05 |
| Cr a | 0.3608 | 0.1656 | 0.0262 | 0.0076 | 0.0124 | 0.0185 | 0.0128 | 1.01 |
| Cr a | 0.7013 | 0.4824 | 0.3832 | 0.0090 | 0.0107 | 0.0209 | 0.0135 | 1.07 |
| Cr a | 0.1359 | 0.3763 | 0.4693 | 0.0071 | 0.0103 | 0.0188 | 0.0121 | 0.95 |
| Cr a | 0.0041 | 0.0156 | 0.8274 | 0.0078 | 0.0104 | 0.0157 | 0.0113 | 0.89 |
| Cr a | 0.4566 | 0.7634 | 0.8103 | 0.0082 | 0.0095 | 0.0117 | 0.0098 | 0.78 |
| Cr a | 0.4265 | 0.1352 | 0.4493 | 0.0090 | 0.0108 | 0.0128 | 0.0109 | 0.86 |
| Cr a | 0.7390 | 0.5011 | 0.8165 | 0.0083 | 0.0111 | 0.0195 | 0.0130 | 1.03 |
| Cr a | 0.1056 | 0.4215 | 0.0005 | 0.0084 | 0.0107 | 0.0141 | 0.0110 | 0.87 |
| Cr a | 0.9728 | 0.9770 | 0.3833 | 0.0076 | 0.0096 | 0.0148 | 0.0107 | 0.84 |
| La a | 0.7564 | 0.0944 | 0.1003 | 0.0074 | 0.0086 | 0.0105 | 0.0088 | 0.70 |
| La a | 0.1839 | 0.7200 | 0.6109 | 0.0081 | 0.0098 | 0.0130 | 0.0103 | 0.81 |
| La a | 0.7007 | 0.1751 | 0.6518 | 0.0082 | 0.0093 | 0.0111 | 0.0095 | 0.75 |
| La a | 0.0869 | 0.7568 | 0.1737 | 0.0070 | 0.0092 | 0.0096 | 0.0086 | 0.68 |

| T (K) | Mean U of O | Mean U of Cr | Mean U of La |
| --- | --- | --- | --- |
| 0 | 0.0052 | 0.0019 | 0.0013 |
| 100 | 0.0095 | 0.0044 | 0.0033 |
| 200 | 0.0165 | 0.0081 | 0.0063 |
| 300 | 0.0239 | 0.0118 | 0.0093 |
| 400 | 0.0314 | 0.0157 | 0.0124 |
| 600 | 0.0466 | 0.0233 | 0.0185 |
| 900 | 0.0696 | 0.0349 | 0.0277 |

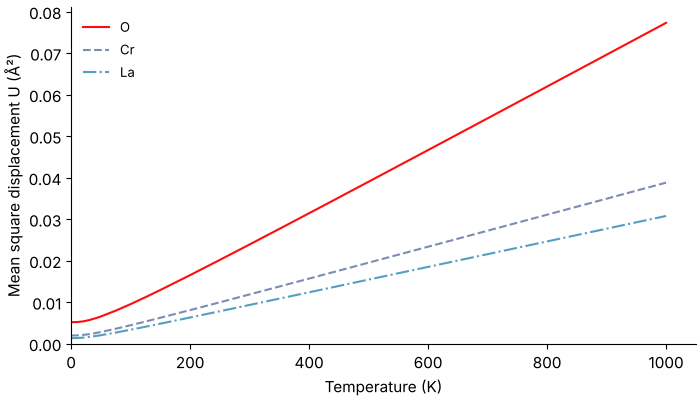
The harmonic mean square displacement along one direction in S5, averaged over directions and over each element's atoms. What remains at 0 K is zero-point motion.

#### The strongest X-ray line, worked through

For 2 −1 2, d = 3.3031 Å, so 2θ = 26.97° and sin θ/λ = 0.1514 per Å. Each element's sum is over its atoms in the calculated cell of 50, and holds their phases and thermal factors.

| Element | f (electrons) | Sum, real part | Imaginary part |
| --- | --- | --- | --- |
| O | 6.45 | −1.996 | −4.907 |
| Cr | 19.97 | −2.215 | −8.290 |
| La | 48.42 | −0.928 | −2.552 |

Adding f times each sum gives |F| = 336.6 electrons. The line's strength is |F|² times the number of equivalent reflections, 2, times the Lorentz and polarisation factor (1 + cos²2θ)/(sin²θ·cos θ) = 33.9. Neutrons have the same form without the factor 1 + cos²2θ.

#### Lines

From 2θ = 3.1° to 70°, 546 distinct reflections reach 1% of the strongest for X-rays or for neutrons. These are the 150 strongest. Reflections that overlap are listed apart.

| h k l | d (Å) | 2θ (°) | Equivalents | X-ray F (electrons) | X-ray strength (strongest = 100) | Neutron F (fm) | Neutron strength (strongest = 100) |
| --- | --- | --- | --- | --- | --- | --- | --- |
| 0 1 0 | 8.5823 | 10.30 | 2 | 50.2 | 16.1 | 12.5 | 14.6 |
| 1 0 0 | 8.3672 | 10.56 | 2 | 50.4 | 15.4 | 12.4 | 13.7 |
| 0 1 1 | 7.6182 | 11.61 | 2 | 54.5 | 14.9 | 9.8 | 7.0 |
| 1 −1 0 | 6.1300 | 14.44 | 2 | 117.2 | 44.2 | 20.5 | 20.0 |
| 1 1 0 | 5.8612 | 15.10 | 2 | 143.0 | 60.1 | 21.3 | 19.8 |
| −1 1 1 | 5.0456 | 17.56 | 2 | 99.6 | 21.4 | 23.0 | 17.2 |
| 1 1 2 | 4.9596 | 17.87 | 2 | 66.5 | 9.2 | 15.9 | 7.9 |
| 1 0 2 | 4.9512 | 17.90 | 2 | 95.8 | 19.0 | 26.7 | 22.2 |
| 0 1 2 | 4.8139 | 18.42 | 2 | 187.4 | 68.7 | 51.5 | 78.3 |
| 0 2 0 | 4.2911 | 20.68 | 2 | 118.9 | 21.8 | 19.4 | 8.9 |
| 2 0 0 | 4.1836 | 21.22 | 2 | 113.4 | 18.8 | 21.7 | 10.6 |
| 1 2 1 | 4.1435 | 21.43 | 2 | 99.1 | 14.0 | 22.8 | 11.4 |
| 2 0 2 | 3.9040 | 22.76 | 2 | 197.4 | 49.1 | 36.7 | 26.3 |
| 1 −2 0 | 3.8897 | 22.84 | 2 | 33.2 | 1.4 | 23.2 | 10.4 |
| 2 1 2 | 3.8713 | 22.95 | 2 | 80.1 | 7.9 | 26.5 | 13.5 |
| 1 2 2 | 3.8441 | 23.12 | 2 | 70.0 | 6.0 | 28.7 | 15.6 |
| 1 −1 2 | 3.8325 | 23.19 | 2 | 185.2 | 41.6 | 31.4 | 18.6 |
| 2 −1 0 | 3.8288 | 23.21 | 2 | 2.8 | 0.0 | 22.3 | 9.4 |
| 0 2 2 | 3.8091 | 23.33 | 2 | 193.7 | 44.9 | 45.6 | 38.8 |
| 1 2 0 | 3.7506 | 23.70 | 2 | 236.0 | 64.5 | 61.7 | 68.8 |
| −1 2 1 | 3.7455 | 23.74 | 2 | 35.4 | 1.4 | 25.5 | 11.7 |
| 2 1 0 | 3.6959 | 24.06 | 2 | 198.9 | 44.4 | 54.3 | 51.8 |
| −1 1 2 | 3.6707 | 24.23 | 2 | 162.5 | 29.2 | 35.2 | 21.5 |
| 1 0 −2 | 3.6073 | 24.66 | 2 | 57.0 | 3.5 | 30.6 | 15.7 |
| 1 1 3 | 3.5393 | 25.14 | 2 | 80.2 | 6.6 | 23.9 | 9.2 |
| −2 1 1 | 3.3352 | 26.71 | 2 | 159.4 | 22.9 | 40.2 | 23.2 |
| 0 1 3 | 3.3087 | 26.92 | 2 | 177.5 | 27.9 | 40.9 | 23.6 |
| 2 −1 2 | 3.3031 | 26.97 | 2 | 336.6 | 100.0 | 84.2 | 100.0 |
| 2 2 2 | 3.2446 | 27.47 | 2 | 285.1 | 69.0 | 45.9 | 28.7 |
| −1 2 2 | 3.1824 | 28.01 | 2 | 182.9 | 27.2 | 33.8 | 15.0 |
| 0 0 3 | 3.1590 | 28.23 | 2 | 71.0 | 4.0 | 28.3 | 10.3 |
| 2 −2 0 | 3.0650 | 29.11 | 2 | 75.8 | 4.3 | 31.0 | 11.8 |
| 1 1 −2 | 3.0623 | 29.14 | 2 | 261.9 | 51.4 | 32.0 | 12.5 |
| −2 2 1 | 2.8790 | 31.04 | 2 | 178.9 | 20.9 | 21.7 | 5.1 |
| 3 1 2 | 2.8705 | 31.13 | 2 | 213.2 | 29.5 | 28.0 | 8.4 |
| 0 3 0 | 2.8608 | 31.24 | 2 | 206.6 | 27.5 | 41.4 | 18.4 |
| 1 −1 3 | 2.8604 | 31.24 | 2 | 69.0 | 3.1 | 32.8 | 11.5 |
| 3 0 0 | 2.7891 | 32.07 | 2 | 195.4 | 23.3 | 40.3 | 16.5 |
| 0 2 −2 | 2.7867 | 32.09 | 2 | 151.8 | 14.0 | 15.1 | 2.3 |
| −1 3 1 | 2.7689 | 32.31 | 2 | 128.4 | 9.9 | 5.0 | 0.3 |
| 1 −3 0 | 2.7448 | 32.60 | 2 | 162.6 | 15.5 | 51.4 | 26.1 |
| −2 1 2 | 2.7333 | 32.74 | 2 | 46.6 | 1.3 | 30.9 | 9.3 |
| 2 −1 3 | 2.7039 | 33.10 | 2 | 30.7 | 0.5 | 33.9 | 11.0 |
| 3 −1 0 | 2.6882 | 33.30 | 2 | 138.8 | 10.8 | 26.7 | 6.7 |
| 1 1 4 | 2.6605 | 33.66 | 2 | 200.9 | 22.1 | 9.9 | 0.9 |
| 1 0 −3 | 2.6581 | 33.69 | 2 | 62.7 | 2.2 | 34.6 | 11.1 |
| 3 0 3 | 2.6026 | 34.43 | 2 | 39.7 | 0.8 | 33.6 | 10.1 |
| 2 1 4 | 2.5879 | 34.63 | 2 | 79.3 | 3.2 | 37.7 | 12.6 |
| 2 3 2 | 2.5785 | 34.76 | 2 | 81.3 | 3.4 | 52.4 | 24.1 |
| −1 3 2 | 2.5785 | 34.76 | 2 | 45.7 | 1.1 | 49.1 | 21.2 |
| 3 2 2 | 2.5745 | 34.82 | 2 | 59.7 | 1.8 | 37.8 | 12.5 |
| 1 2 4 | 2.5538 | 35.11 | 2 | 91.8 | 4.2 | 58.4 | 29.4 |
| 1 0 4 | 2.5288 | 35.47 | 2 | 68.9 | 2.3 | 36.8 | 11.4 |
| 2 3 1 | 2.5199 | 35.60 | 2 | 77.6 | 2.9 | 53.2 | 23.7 |
| 2 2 4 | 2.4798 | 36.19 | 2 | 78.3 | 2.9 | 32.8 | 8.8 |
| 2 0 4 | 2.4756 | 36.26 | 2 | 137.3 | 8.8 | 12.9 | 1.4 |
| 3 2 3 | 2.4653 | 36.42 | 2 | 29.5 | 0.4 | 35.9 | 10.4 |
| 3 0 −1 | 2.4490 | 36.67 | 2 | 64.4 | 1.9 | 49.8 | 19.7 |
| −3 1 1 | 2.4319 | 36.93 | 2 | 119.2 | 6.4 | 47.4 | 17.6 |
| 2 −3 0 | 2.4124 | 37.24 | 2 | 125.2 | 6.9 | 35.8 | 9.9 |
| 3 −2 1 | 2.3944 | 37.53 | 2 | 43.1 | 0.8 | 49.6 | 18.8 |
| 0 0 4 | 2.3692 | 37.95 | 2 | 116.6 | 5.7 | 52.0 | 20.2 |
| −2 3 1 | 2.3665 | 37.99 | 2 | 51.8 | 1.1 | 81.3 | 49.3 |
| 1 1 −3 | 2.3649 | 38.02 | 2 | 49.8 | 1.0 | 50.1 | 18.7 |
| 3 −1 3 | 2.3577 | 38.14 | 2 | 93.6 | 3.7 | 58.1 | 25.0 |
| 2 3 0 | 2.3136 | 38.89 | 2 | 98.2 | 3.9 | 108.1 | 83.5 |
| 2 −3 1 | 2.3101 | 38.96 | 2 | 74.9 | 2.2 | 75.3 | 40.4 |
| 3 2 0 | 2.2921 | 39.28 | 2 | 45.4 | 0.8 | 61.0 | 26.1 |
| 3 1 −1 | 2.2850 | 39.40 | 2 | 56.2 | 1.2 | 49.1 | 16.8 |
| −1 3 3 | 2.2783 | 39.52 | 2 | 98.1 | 3.7 | 47.4 | 15.6 |
| 0 4 1 | 2.2449 | 40.14 | 2 | 99.3 | 3.7 | 54.6 | 20.1 |
| 3 0 4 | 2.2444 | 40.15 | 2 | 106.0 | 4.2 | 94.4 | 60.1 |
| 1 −1 4 | 2.2438 | 40.16 | 2 | 161.9 | 9.8 | 75.7 | 38.7 |
| −2 1 3 | 2.2357 | 40.31 | 2 | 93.1 | 3.2 | 108.3 | 78.5 |
| 4 0 2 | 2.2307 | 40.40 | 2 | 2.7 | 0.0 | 69.9 | 32.6 |
| 1 4 2 | 2.2186 | 40.63 | 2 | 60.5 | 1.3 | 41.6 | 11.4 |
| 1 −3 2 | 2.2134 | 40.73 | 2 | 16.0 | 0.1 | 58.3 | 22.4 |
| 2 −1 4 | 2.2131 | 40.74 | 2 | 82.1 | 2.4 | 55.8 | 20.5 |
| 3 3 2 | 2.1951 | 41.09 | 2 | 145.0 | 7.4 | 71.4 | 33.0 |
| 1 4 1 | 2.1890 | 41.21 | 2 | 101.5 | 3.6 | 38.0 | 9.3 |
| 0 3 4 | 2.1792 | 41.40 | 2 | 81.6 | 2.3 | 69.1 | 30.5 |
| 2 0 −3 | 2.1748 | 41.49 | 2 | 136.0 | 6.4 | 37.7 | 9.0 |
| 0 3 −2 | 2.1739 | 41.51 | 2 | 118.8 | 4.9 | 58.7 | 21.9 |
| 3 3 3 | 2.1631 | 41.72 | 2 | 81.7 | 2.3 | 38.5 | 9.3 |
| −2 2 3 | 2.1524 | 41.94 | 2 | 242.2 | 19.8 | 77.7 | 37.7 |
| 4 1 3 | 2.1482 | 42.03 | 2 | 62.5 | 1.3 | 50.7 | 16.0 |
| 1 4 3 | 2.1325 | 42.35 | 2 | 43.8 | 0.6 | 55.3 | 18.8 |
| 0 1 −4 | 2.1241 | 42.53 | 2 | 23.0 | 0.2 | 39.0 | 9.3 |
| 2 1 5 | 2.1128 | 42.76 | 2 | 219.6 | 15.6 | 95.2 | 54.7 |
| 4 −1 2 | 2.1105 | 42.81 | 2 | 153.7 | 7.6 | 59.6 | 21.3 |
| 2 −3 2 | 2.1073 | 42.88 | 2 | 161.1 | 8.3 | 51.8 | 16.1 |
| 1 −4 0 | 2.1011 | 43.01 | 2 | 62.8 | 1.3 | 41.5 | 10.3 |
| 3 0 −2 | 2.0981 | 43.08 | 2 | 66.5 | 1.4 | 38.9 | 9.0 |
| 0 4 3 | 2.0958 | 43.13 | 2 | 222.6 | 15.7 | 78.0 | 36.1 |
| 4 2 2 | 2.0614 | 43.89 | 2 | 144.5 | 6.4 | 65.6 | 24.8 |
| 1 4 0 | 2.0563 | 44.00 | 2 | 117.1 | 4.2 | 51.9 | 15.5 |
| 3 −3 0 | 2.0433 | 44.29 | 2 | 84.7 | 2.1 | 56.4 | 18.0 |
| 2 4 3 | 2.0383 | 44.41 | 2 | 85.6 | 2.2 | 41.5 | 9.7 |
| 0 2 5 | 1.9693 | 46.05 | 2 | 133.8 | 4.9 | 41.0 | 8.9 |
| 1 3 5 | 1.9563 | 46.38 | 2 | 135.2 | 4.9 | 77.7 | 31.6 |
| 3 3 0 | 1.9537 | 46.44 | 2 | 281.5 | 21.3 | 96.2 | 48.3 |
| 2 3 5 | 1.9506 | 46.52 | 2 | 143.0 | 5.5 | 44.8 | 10.5 |
| 4 −2 1 | 1.9503 | 46.53 | 2 | 214.1 | 12.3 | 85.7 | 38.2 |
| −2 4 1 | 1.9477 | 46.59 | 2 | 198.6 | 10.5 | 54.8 | 15.6 |
| 4 2 4 | 1.9356 | 46.90 | 2 | 161.7 | 6.9 | 72.2 | 26.8 |
| 1 1 −4 | 1.9131 | 47.49 | 2 | 131.4 | 4.4 | 58.5 | 17.2 |
| 4 0 −1 | 1.9044 | 47.72 | 2 | 183.7 | 8.5 | 69.3 | 24.0 |
| −4 1 1 | 1.9006 | 47.82 | 2 | 17.2 | 0.1 | 42.9 | 9.1 |
| 2 −4 1 | 1.8653 | 48.78 | 2 | 148.7 | 5.3 | 59.0 | 16.7 |
| 0 2 −4 | 1.8496 | 49.22 | 2 | 175.9 | 7.3 | 105.8 | 53.0 |
| 4 −1 4 | 1.8228 | 50.00 | 2 | 201.1 | 9.2 | 64.8 | 19.3 |
| 3 −2 4 | 1.8102 | 50.37 | 2 | 173.2 | 6.7 | 44.6 | 9.0 |
| 4 −2 3 | 1.7967 | 50.77 | 2 | 145.6 | 4.6 | 47.7 | 10.2 |
| 3 0 −3 | 1.7964 | 50.78 | 2 | 159.0 | 5.5 | 54.0 | 13.1 |
| 3 2 −2 | 1.7708 | 51.57 | 2 | 147.8 | 4.6 | 55.9 | 13.7 |
| 2 2 6 | 1.7696 | 51.61 | 2 | 73.6 | 1.1 | 47.4 | 9.8 |
| 1 5 3 | 1.7653 | 51.74 | 2 | 176.9 | 6.6 | 51.9 | 11.7 |
| 4 −3 1 | 1.7322 | 52.81 | 2 | 118.1 | 2.8 | 47.5 | 9.5 |
| 1 0 −5 | 1.7208 | 53.19 | 2 | 143.5 | 4.1 | 49.7 | 10.3 |
| 5 −1 1 | 1.7201 | 53.21 | 2 | 148.2 | 4.3 | 58.0 | 14.0 |
| 0 5 0 | 1.7165 | 53.33 | 2 | 136.5 | 3.7 | 56.5 | 13.2 |
| −3 3 3 | 1.6819 | 54.52 | 2 | 185.8 | 6.4 | 49.7 | 9.9 |
| −4 3 1 | 1.6655 | 55.10 | 2 | 157.3 | 4.5 | 56.8 | 12.7 |
| 4 −2 4 | 1.6516 | 55.60 | 2 | 100.5 | 1.8 | 47.5 | 8.8 |
| 4 4 2 | 1.6258 | 56.56 | 2 | 82.2 | 1.2 | 50.7 | 9.7 |
| 4 4 4 | 1.6223 | 56.70 | 2 | 184.8 | 5.8 | 74.7 | 21.0 |
| 3 −4 2 | 1.6199 | 56.79 | 2 | 132.6 | 3.0 | 50.7 | 9.6 |
| 1 −5 1 | 1.6075 | 57.26 | 2 | 151.6 | 3.8 | 76.4 | 21.6 |
| 5 3 4 | 1.5692 | 58.80 | 2 | 205.3 | 6.6 | 69.1 | 17.0 |
| 4 0 6 | 1.5560 | 59.35 | 2 | 126.6 | 2.5 | 54.9 | 10.5 |
| 3 −1 6 | 1.5397 | 60.04 | 2 | 105.7 | 1.7 | 51.1 | 9.0 |
| −2 3 5 | 1.5283 | 60.53 | 2 | 110.5 | 1.8 | 56.5 | 10.9 |
| 5 3 5 | 1.5096 | 61.36 | 2 | 62.1 | 0.6 | 55.0 | 10.1 |
| 1 2 7 | 1.4926 | 62.14 | 2 | 152.5 | 3.2 | 58.2 | 11.1 |
| 2 3 7 | 1.4922 | 62.16 | 2 | 166.2 | 3.8 | 51.1 | 8.5 |
| 0 6 1 | 1.4825 | 62.61 | 2 | 47.2 | 0.3 | 61.5 | 12.3 |
| 1 1 7 | 1.4757 | 62.93 | 2 | 75.1 | 0.8 | 67.8 | 14.8 |
| 1 2 −5 | 1.4597 | 63.70 | 2 | 152.7 | 3.1 | 60.6 | 11.6 |
| 4 4 6 | 1.4576 | 63.80 | 2 | 80.7 | 0.9 | 54.0 | 9.2 |
| −2 5 4 | 1.4363 | 64.86 | 2 | 130.7 | 2.2 | 77.0 | 18.2 |
| 5 2 −1 | 1.4213 | 65.64 | 2 | 118.0 | 1.7 | 75.7 | 17.3 |
| 1 0 7 | 1.4188 | 65.77 | 2 | 157.9 | 3.1 | 59.4 | 10.6 |
| −3 5 3 | 1.3889 | 67.37 | 2 | 136.7 | 2.2 | 70.6 | 14.5 |
| 2 6 5 | 1.3806 | 67.83 | 2 | 157.1 | 2.8 | 59.8 | 10.3 |
| 3 6 4 | 1.3733 | 68.24 | 2 | 99.1 | 1.1 | 60.3 | 10.4 |
| 2 −5 3 | 1.3578 | 69.13 | 2 | 81.8 | 0.7 | 56.0 | 8.8 |
| 4 4 −1 | 1.3572 | 69.16 | 2 | 106.0 | 1.2 | 56.4 | 8.9 |
| 4 2 −3 | 1.3532 | 69.39 | 2 | 51.6 | 0.3 | 86.4 | 20.9 |
| 5 −3 4 | 1.3506 | 69.55 | 2 | 98.2 | 1.1 | 101.8 | 28.9 |
| 6 3 2 | 1.3480 | 69.70 | 2 | 60.7 | 0.4 | 71.3 | 14.2 |

### Limits

As a test, six supercells were drawn from the harmonic phonons' own distribution of displacements, with zero-point motion. This is the rms force that the harmonic constants miss in them, as a share of the whole, at the first of 100, 300 and 600 K where it passes 40%. The test's supercell is smaller than the phonons', and has harmonic constants of its own. A large share need not shift an element's mean frequency much.

| T (K) | All atoms of S5 | O | Cr | La |
| --- | --- | --- | --- | --- |
| 600 | 47% | 53% | 37% | 46% |

Texture, absorption, anomalous scattering and diffuse scattering are left out. In S5 47% of the rms force at 600 K isn't harmonic, so its values at that temperature and above are rough. No separate long-range electric term is added to the phonons, so the splitting of longitudinal from transverse optical modes is missing at Γ and rough near it.

DFT did not finish relaxing S5, so its peaks' angles, and their shifts in the learned potential's cell, are for a cell that isn't at DFT's minimum.

## Local structure and the atoms' vibrations of polymorph S5

The phonons here are calculated in the learned interatomic potential that was used for the structure search.

Total scattering and X-ray absorption fine structure see distances between atoms, blurred by vibration. Neighbours tend to move together, so the blur is less than their separate motions would give. For two atoms joined by the unit vector d, the mean square relative displacement is σ² = d·U₁·d + d·U₂·d − 2⟨(d·u₁)(d·u₂)⟩, where U is an atom's own mean square displacement and the last term is summed over all the phonons with their phases.

### Polymorph S5

The phonons are the learned potential's, from a supercell of 3000 atoms and a mesh of 8×8×6 wave vectors. Distances are those of its static structure, with no thermal expansion.

#### Near contacts

Each row is a set of contacts that symmetry makes equal, in the first shell of its two elements. Two elements are listed if their shortest distance is within 1.25 times the larger of their nearest-neighbour distances. A shell ends at the widest gap in their distances that begins within 1.35 times the shortest. σ² is in Å². The last column is the share of the two atoms' separate motion at 300 K that their moving together removes.

| Pair | Length (Å) | In the primitive cell | σ² at 20 K | σ² at 100 K | σ² at 200 K | σ² at 300 K | σ² at 450 K | σ² at 600 K | Correlation |
| --- | --- | --- | --- | --- | --- | --- | --- | --- | --- |
| Cr–O | 1.584 | 1 | 0.0014 | 0.0014 | 0.0014 | 0.0014 | 0.0015 | 0.0017 | 95% |
| Cr–O | 1.587 | 1 | 0.0014 | 0.0014 | 0.0014 | 0.0014 | 0.0015 | 0.0017 | 95% |
| Cr–O | 1.610 | 1 | 0.0014 | 0.0014 | 0.0015 | 0.0015 | 0.0016 | 0.0018 | 94% |
| Cr–O | 1.613 | 1 | 0.0014 | 0.0015 | 0.0015 | 0.0015 | 0.0016 | 0.0018 | 93% |
| Cr–O | 1.614 | 1 | 0.0014 | 0.0014 | 0.0015 | 0.0015 | 0.0016 | 0.0018 | 94% |
| Cr–O | 1.616 | 1 | 0.0015 | 0.0015 | 0.0015 | 0.0015 | 0.0016 | 0.0018 | 95% |
| Cr–O | 1.616 | 1 | 0.0015 | 0.0015 | 0.0015 | 0.0015 | 0.0016 | 0.0018 | 92% |
| Cr–O | 1.616 | 1 | 0.0015 | 0.0015 | 0.0015 | 0.0015 | 0.0017 | 0.0019 | 96% |
| Cr–O | 1.616 | 1 | 0.0015 | 0.0015 | 0.0015 | 0.0015 | 0.0016 | 0.0018 | 94% |
| Cr–O | 1.617 | 1 | 0.0015 | 0.0015 | 0.0015 | 0.0016 | 0.0017 | 0.0019 | 95% |
| Cr–O | 1.618 | 1 | 0.0015 | 0.0015 | 0.0015 | 0.0016 | 0.0017 | 0.0020 | 95% |
| Cr–O | 1.618 | 1 | 0.0015 | 0.0015 | 0.0015 | 0.0015 | 0.0016 | 0.0018 | 96% |
| Cr–O | 1.618 | 1 | 0.0015 | 0.0015 | 0.0015 | 0.0015 | 0.0017 | 0.0019 | 93% |
| Cr–O | 1.618 | 1 | 0.0015 | 0.0015 | 0.0015 | 0.0015 | 0.0016 | 0.0018 | 93% |
| Cr–O | 1.618 | 1 | 0.0015 | 0.0015 | 0.0015 | 0.0015 | 0.0017 | 0.0019 | 94% |
| Cr–O | 1.620 | 1 | 0.0015 | 0.0015 | 0.0015 | 0.0015 | 0.0016 | 0.0019 | 92% |
| Cr–O | 1.621 | 1 | 0.0015 | 0.0015 | 0.0015 | 0.0015 | 0.0016 | 0.0019 | 95% |
| Cr–O | 1.621 | 1 | 0.0015 | 0.0015 | 0.0015 | 0.0015 | 0.0017 | 0.0019 | 92% |
| Cr–O | 1.622 | 1 | 0.0015 | 0.0015 | 0.0015 | 0.0015 | 0.0017 | 0.0019 | 95% |
| Cr–O | 1.622 | 1 | 0.0015 | 0.0015 | 0.0015 | 0.0015 | 0.0017 | 0.0019 | 93% |
| Cr–O | 1.624 | 1 | 0.0015 | 0.0015 | 0.0015 | 0.0016 | 0.0017 | 0.0019 | 93% |
| Cr–O | 1.625 | 1 | 0.0015 | 0.0015 | 0.0015 | 0.0015 | 0.0017 | 0.0019 | 94% |
| Cr–O | 1.626 | 1 | 0.0015 | 0.0015 | 0.0015 | 0.0015 | 0.0017 | 0.0019 | 95% |
| Cr–O | 1.626 | 1 | 0.0015 | 0.0015 | 0.0015 | 0.0015 | 0.0017 | 0.0019 | 94% |
| Cr–O | 1.627 | 1 | 0.0015 | 0.0015 | 0.0015 | 0.0015 | 0.0017 | 0.0019 | 94% |
| Cr–O | 1.629 | 1 | 0.0015 | 0.0015 | 0.0015 | 0.0016 | 0.0017 | 0.0019 | 93% |
| Cr–O | 1.637 | 1 | 0.0015 | 0.0015 | 0.0015 | 0.0016 | 0.0017 | 0.0020 | 93% |
| Cr–O | 1.639 | 1 | 0.0015 | 0.0015 | 0.0015 | 0.0016 | 0.0017 | 0.0020 | 92% |
| Cr–O | 1.685 | 1 | 0.0017 | 0.0017 | 0.0017 | 0.0018 | 0.0021 | 0.0024 | 91% |
| Cr–O | 1.694 | 1 | 0.0017 | 0.0017 | 0.0018 | 0.0019 | 0.0021 | 0.0025 | 90% |
| Cr–O | 1.702 | 1 | 0.0018 | 0.0018 | 0.0018 | 0.0019 | 0.0022 | 0.0026 | 90% |
| Cr–O | 1.704 | 1 | 0.0018 | 0.0018 | 0.0018 | 0.0019 | 0.0022 | 0.0026 | 90% |
| Cr–O | 1.747 | 1 | 0.0019 | 0.0019 | 0.0020 | 0.0021 | 0.0025 | 0.0030 | 89% |
| Cr–O | 1.750 | 1 | 0.0019 | 0.0019 | 0.0020 | 0.0022 | 0.0025 | 0.0030 | 90% |
| Cr–O | 1.751 | 1 | 0.0019 | 0.0019 | 0.0020 | 0.0022 | 0.0026 | 0.0031 | 91% |
| Cr–O | 1.757 | 1 | 0.0020 | 0.0020 | 0.0020 | 0.0022 | 0.0026 | 0.0031 | 90% |
| Cr–O | 1.761 | 1 | 0.0019 | 0.0019 | 0.0020 | 0.0022 | 0.0027 | 0.0032 | 90% |
| Cr–O | 1.762 | 1 | 0.0020 | 0.0020 | 0.0021 | 0.0022 | 0.0026 | 0.0031 | 92% |
| Cr–O | 1.767 | 1 | 0.0020 | 0.0020 | 0.0021 | 0.0023 | 0.0028 | 0.0033 | 91% |
| Cr–O | 1.782 | 1 | 0.0021 | 0.0021 | 0.0022 | 0.0024 | 0.0028 | 0.0034 | 91% |
| La–O | 2.384 | 1 | 0.0028 | 0.0031 | 0.0042 | 0.0055 | 0.0076 | 0.0098 | 74% |
| La–O | 2.434 | 1 | 0.0029 | 0.0034 | 0.0046 | 0.0061 | 0.0086 | 0.0111 | 68% |
| La–O | 2.454 | 1 | 0.0032 | 0.0036 | 0.0050 | 0.0066 | 0.0093 | 0.0120 | 65% |
| La–O | 2.457 | 1 | 0.0031 | 0.0036 | 0.0049 | 0.0064 | 0.0090 | 0.0117 | 61% |
| La–O | 2.463 | 1 | 0.0032 | 0.0037 | 0.0052 | 0.0069 | 0.0098 | 0.0127 | 71% |
| La–O | 2.463 | 1 | 0.0030 | 0.0036 | 0.0050 | 0.0067 | 0.0094 | 0.0122 | 59% |
| La–O | 2.466 | 1 | 0.0034 | 0.0038 | 0.0053 | 0.0070 | 0.0099 | 0.0128 | 67% |
| La–O | 2.472 | 1 | 0.0029 | 0.0035 | 0.0051 | 0.0069 | 0.0097 | 0.0127 | 66% |
| La–O | 2.486 | 1 | 0.0032 | 0.0038 | 0.0054 | 0.0073 | 0.0103 | 0.0134 | 66% |
| La–O | 2.496 | 1 | 0.0034 | 0.0040 | 0.0056 | 0.0075 | 0.0106 | 0.0138 | 62% |
| La–O | 2.499 | 1 | 0.0033 | 0.0040 | 0.0059 | 0.0081 | 0.0115 | 0.0150 | 63% |
| La–O | 2.502 | 1 | 0.0032 | 0.0037 | 0.0053 | 0.0072 | 0.0102 | 0.0132 | 57% |
| La–O | 2.503 | 1 | 0.0034 | 0.0041 | 0.0060 | 0.0082 | 0.0117 | 0.0152 | 71% |
| La–O | 2.504 | 1 | 0.0034 | 0.0041 | 0.0060 | 0.0081 | 0.0115 | 0.0150 | 61% |
| La–O | 2.512 | 1 | 0.0039 | 0.0045 | 0.0063 | 0.0086 | 0.0121 | 0.0158 | 58% |
| La–O | 2.519 | 1 | 0.0035 | 0.0042 | 0.0060 | 0.0082 | 0.0116 | 0.0151 | 63% |
| La–O | 2.519 | 1 | 0.0034 | 0.0042 | 0.0062 | 0.0084 | 0.0120 | 0.0156 | 59% |
| La–O | 2.524 | 1 | 0.0033 | 0.0042 | 0.0062 | 0.0086 | 0.0122 | 0.0160 | 63% |
| La–O | 2.529 | 1 | 0.0037 | 0.0045 | 0.0066 | 0.0090 | 0.0129 | 0.0168 | 62% |
| La–O | 2.532 | 1 | 0.0036 | 0.0045 | 0.0066 | 0.0090 | 0.0129 | 0.0168 | 62% |
| La–O | 2.534 | 1 | 0.0044 | 0.0051 | 0.0072 | 0.0097 | 0.0138 | 0.0180 | 53% |
| La–O | 2.537 | 1 | 0.0033 | 0.0043 | 0.0065 | 0.0090 | 0.0129 | 0.0169 | 56% |
| La–O | 2.539 | 1 | 0.0042 | 0.0050 | 0.0069 | 0.0094 | 0.0134 | 0.0175 | 54% |
| La–O | 2.541 | 1 | 0.0038 | 0.0046 | 0.0068 | 0.0094 | 0.0134 | 0.0175 | 60% |
| La–O | 2.542 | 1 | 0.0045 | 0.0053 | 0.0075 | 0.0102 | 0.0146 | 0.0191 | 52% |
| La–O | 2.547 | 1 | 0.0038 | 0.0046 | 0.0066 | 0.0090 | 0.0128 | 0.0167 | 55% |
| La–O | 2.549 | 1 | 0.0034 | 0.0044 | 0.0067 | 0.0092 | 0.0132 | 0.0173 | 56% |
| La–O | 2.555 | 1 | 0.0036 | 0.0045 | 0.0068 | 0.0093 | 0.0133 | 0.0174 | 56% |
| La–O | 2.563 | 1 | 0.0042 | 0.0052 | 0.0079 | 0.0109 | 0.0157 | 0.0206 | 59% |
| La–O | 2.576 | 1 | 0.0040 | 0.0054 | 0.0083 | 0.0117 | 0.0168 | 0.0221 | 54% |
| La–O | 2.581 | 1 | 0.0039 | 0.0052 | 0.0082 | 0.0114 | 0.0164 | 0.0216 | 59% |
| La–O | 2.616 | 1 | 0.0056 | 0.0074 | 0.0115 | 0.0161 | 0.0234 | 0.0309 | 46% |
| La–O | 2.643 | 1 | 0.0051 | 0.0064 | 0.0097 | 0.0134 | 0.0194 | 0.0255 | 40% |
| La–O | 2.668 | 1 | 0.0064 | 0.0092 | 0.0151 | 0.0216 | 0.0317 | 0.0419 | 37% |

Where a shell is narrow, a measurement sees its thermal σ² and the static variance of its lengths added together. By kind, and split at any gap of over 0.2 Å, these are:

| Pair | Contacts in the primitive cell | Mean length (Å) | Static variance (Å²) | Thermal σ² at 20 K (Å²) | At 300 K | Range of lengths (Å) | Range of σ² at 300 K |
| --- | --- | --- | --- | --- | --- | --- | --- |
| Cr–O | 40 | 1.655 | 0.0034 | 0.0016 | 0.0017 | 1.584 to 1.782 | 0.0014 to 0.0024 |
| La–O | 34 | 2.521 | 0.0032 | 0.0037 | 0.0091 | 2.384 to 2.668 | 0.0055 to 0.0216 |

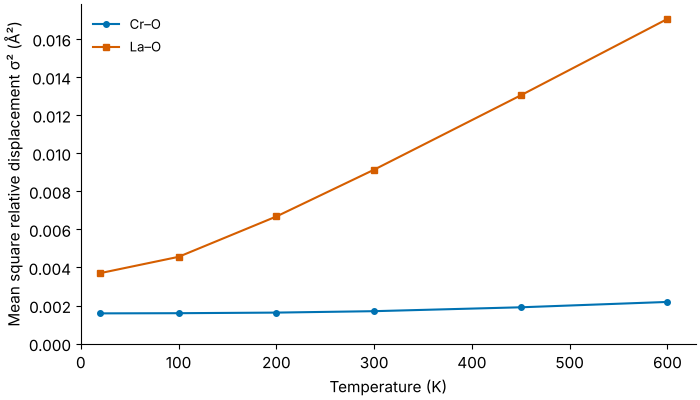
The mean σ² of each kind of near contact in S5. A stiff bond has a small value that rises slowly.

#### Pair distribution

Every pair within 13.5 Å adds a Gaussian of variance σ² at its distance. With ρᵢⱼ(r) the pairs of two elements per Å and per atom, each counted from both of its atoms, ρ the atoms per Å³ and w an element's weight, G(r) = Σ wᵢ·wⱼ·ρᵢⱼ(r)/(⟨w⟩²·r) − 4πr·ρ. Here ρ = 1/15.353. For X-rays w is taken as the atomic number, and for neutrons it is the natural element's scattering length in pymatgen's table. At 300 K, in 1/Å²:

| r (Å) | X-rays | neutrons |
| --- | --- | --- |
| 1.20 | −0.98 | −0.98 |
| 1.30 | −1.06 | −1.06 |
| 1.40 | −1.15 | −1.15 |
| 1.50 | −1.14 | −1.15 |
| 1.60 | 3.96 | 2.97 |
| 1.70 | 0.65 | 0.27 |
| 1.80 | −0.57 | −0.74 |
| 1.90 | −1.54 | −1.54 |
| 2.00 | −1.64 | −1.64 |
| 2.10 | −1.72 | −1.72 |
| 2.20 | −1.77 | −1.78 |
| 2.30 | −1.40 | −1.50 |
| 2.40 | 0.47 | −0.02 |
| 2.50 | 2.18 | 1.73 |
| 2.60 | 1.37 | 3.11 |
| 2.70 | −0.04 | 3.51 |
| 2.80 | −1.10 | 1.65 |
| 2.90 | −1.56 | 0.12 |
| 3.00 | −1.63 | −0.36 |
| 3.10 | −1.43 | −0.51 |
| 3.20 | −0.63 | −0.55 |
| 3.30 | −0.72 | −0.67 |
| 3.40 | −1.39 | −0.84 |
| 3.50 | −1.62 | −0.90 |
| 3.60 | −1.42 | −0.88 |
| 3.70 | −0.88 | −0.83 |
| 3.80 | 0.39 | −0.65 |
| 3.90 | 2.97 | −0.24 |
| 4.00 | 4.51 | 0.05 |
| 4.10 | 2.98 | −0.10 |
| 4.20 | 0.84 | −0.33 |
| 4.30 | −0.11 | −0.27 |
| 4.40 | −0.14 | 0.04 |
| 4.50 | −0.12 | 0.34 |
| 4.60 | −0.02 | 0.66 |
| 4.70 | 0.27 | 0.88 |
| 4.80 | 0.61 | 0.92 |
| 4.90 | 0.60 | 0.82 |
| 5.00 | 0.42 | 0.75 |
| 5.10 | 0.20 | 0.65 |
| 5.20 | −0.37 | 0.31 |
| 5.30 | −1.02 | 0.02 |
| 5.40 | −1.37 | −0.02 |
| 5.50 | −1.35 | 0.06 |
| 5.60 | −1.06 | 0.07 |
| 5.70 | −0.85 | −0.08 |
| 5.80 | −0.84 | −0.34 |
| 5.90 | −0.52 | −0.51 |
| 6.00 | 0.14 | −0.53 |
| 6.10 | 0.60 | −0.51 |
| 6.20 | 0.53 | −0.52 |
| 6.30 | −0.08 | −0.58 |
| 6.40 | −0.52 | −0.63 |
| 6.50 | −0.04 | −0.53 |
| 6.60 | 0.78 | −0.32 |
| 6.70 | 0.70 | −0.19 |
| 6.80 | 0.16 | −0.10 |
| 6.90 | 0.10 | 0.14 |
| 7.00 | 0.28 | 0.46 |
| 7.10 | 0.40 | 0.71 |
| 7.20 | 0.41 | 0.78 |
| 7.30 | 0.17 | 0.62 |
| 7.40 | −0.12 | 0.36 |
| 7.50 | −0.20 | 0.12 |
| 7.60 | −0.24 | −0.09 |
| 7.70 | −0.12 | −0.15 |
| 7.80 | 0.17 | −0.04 |
| 7.90 | 0.36 | 0.12 |
| 8.00 | 0.25 | 0.19 |

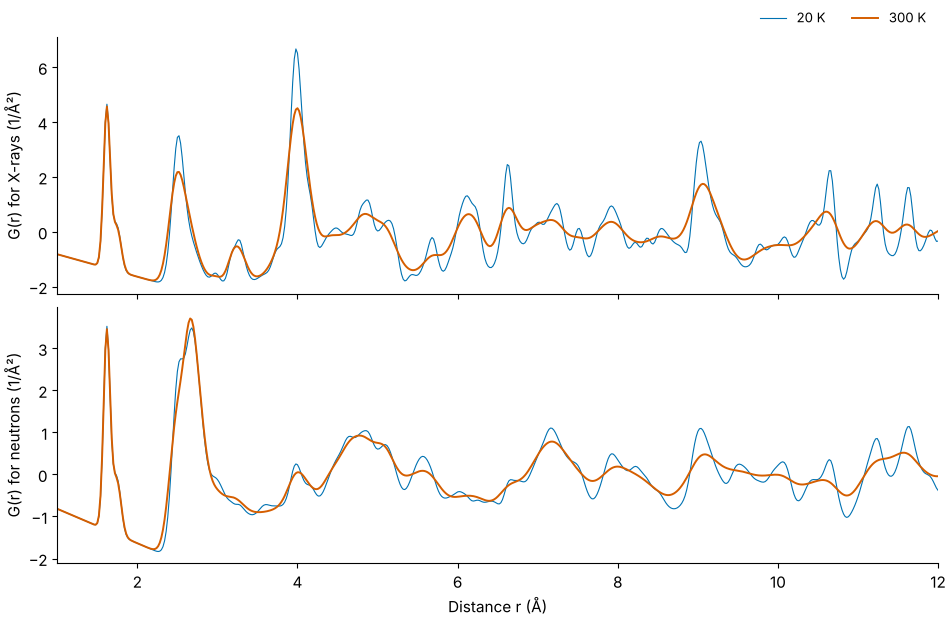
The reduced pair distribution function of S5 at 20 and 300 K, weighted for X-rays and for neutrons. The peaks' widths come from harmonic vibration alone, with no instrument's blur.

#### Kinetic energies and isotopes

An atom's kinetic energy K is half of its share of every mode's energy, and its mean force constant is its mass times its mean square angular frequency. K exceeds the classical 3kT/2 by an amount that, when hot, goes as the force constant over the mass, so among one element's sites the stiffest draws the heavy isotopes most. Modes too soft to count elsewhere are given their classical energy here. For a nominal isotope one unit heavier than the element's mean mass m, whether or not it has one, ln β = (K/kT − 3/2)/(m + 1), to first order in the mass. For the first site below at 300 K that is (55.207/25.852 − 1.5)/(16.00 + 1) = 37.38×10⁻³. Between two phases at equilibrium the difference of their 1000 ln β is the vibrational part of the fractionation, per thousand. In the heaviest elements the nucleus's size matters more.

| Element | Atoms | Nearest neighbour (Å) | K at 20 K (meV) | K at 300 K | K at 600 K | Force constant (N/m) | 1000 ln β at 300 K | At 600 K |
| --- | --- | --- | --- | --- | --- | --- | --- | --- |
| O | 1 | 1.629 | 38.840 | 55.207 | 87.071 | 257 | 37.38 | 10.83 |
| O | 1 | 1.620 | 38.190 | 55.354 | 87.239 | 263 | 37.72 | 11.02 |
| O | 1 | 1.702 | 39.033 | 53.875 | 85.983 | 224 | 34.35 | 9.59 |
| O | 1 | 1.762 | 42.957 | 56.240 | 87.246 | 256 | 39.73 | 11.02 |
| O | 1 | 1.614 | 38.617 | 55.632 | 87.427 | 268 | 38.35 | 11.23 |
| O | 1 | 1.613 | 39.195 | 55.788 | 87.498 | 270 | 38.71 | 11.31 |
| O | 1 | 1.626 | 38.205 | 55.282 | 87.155 | 260 | 37.56 | 10.92 |
| O | 1 | 1.584 | 39.702 | 56.641 | 88.125 | 289 | 40.65 | 12.02 |
| O | 1 | 1.618 | 39.590 | 55.766 | 87.408 | 267 | 38.66 | 11.21 |
| O | 1 | 1.627 | 38.343 | 55.265 | 87.158 | 260 | 37.52 | 10.92 |
| O | 1 | 1.618 | 38.779 | 55.717 | 87.442 | 268 | 38.55 | 11.25 |
| O | 1 | 1.626 | 37.932 | 55.027 | 87.004 | 256 | 36.98 | 10.75 |
| O | 1 | 1.704 | 37.939 | 53.376 | 85.711 | 216 | 33.22 | 9.28 |
| O | 1 | 1.617 | 40.006 | 56.014 | 87.580 | 272 | 39.22 | 11.40 |
| O | 1 | 1.625 | 38.418 | 55.349 | 87.205 | 262 | 37.71 | 10.98 |
| O | 1 | 1.616 | 39.358 | 55.931 | 87.573 | 272 | 39.03 | 11.40 |
| O | 1 | 1.757 | 42.055 | 55.975 | 87.185 | 256 | 39.13 | 10.96 |
| O | 1 | 1.685 | 39.766 | 54.786 | 86.601 | 241 | 36.43 | 10.29 |
| O | 1 | 1.618 | 38.172 | 55.264 | 87.173 | 261 | 37.51 | 10.94 |
| O | 1 | 1.616 | 40.504 | 56.058 | 87.609 | 273 | 39.32 | 11.44 |
| O | 1 | 1.694 | 39.611 | 54.459 | 86.380 | 235 | 35.68 | 10.04 |
| O | 1 | 1.747 | 39.587 | 55.398 | 87.022 | 254 | 37.82 | 10.77 |
| O | 1 | 1.624 | 38.762 | 55.229 | 87.088 | 258 | 37.43 | 10.85 |
| O | 1 | 1.618 | 38.446 | 55.354 | 87.235 | 263 | 37.72 | 11.01 |
| O | 1 | 1.618 | 38.746 | 55.328 | 87.190 | 261 | 37.66 | 10.96 |
| O | 1 | 1.587 | 38.599 | 56.208 | 87.869 | 282 | 39.66 | 11.73 |
| O | 1 | 1.616 | 39.633 | 55.928 | 87.541 | 271 | 39.03 | 11.36 |
| O | 1 | 1.621 | 38.208 | 55.433 | 87.276 | 264 | 37.90 | 11.06 |
| O | 1 | 1.621 | 38.732 | 55.422 | 87.254 | 263 | 37.88 | 11.03 |
| O | 1 | 1.610 | 39.524 | 56.093 | 87.700 | 276 | 39.40 | 11.54 |
| O | 1 | 1.637 | 37.662 | 55.024 | 87.015 | 256 | 36.97 | 10.76 |
| O | 1 | 1.622 | 38.846 | 55.483 | 87.275 | 263 | 38.01 | 11.06 |
| O | 1 | 1.622 | 38.591 | 55.247 | 87.128 | 259 | 37.48 | 10.89 |
| O | 1 | 1.616 | 39.503 | 55.744 | 87.433 | 268 | 38.61 | 11.24 |
| O | 1 | 1.750 | 41.058 | 56.028 | 87.342 | 262 | 39.25 | 11.13 |
| O | 1 | 1.639 | 38.416 | 54.970 | 86.906 | 252 | 36.85 | 10.64 |
| Cr | 1 | 1.614 | 39.898 | 56.874 | 88.137 | 934 | 13.21 | 3.86 |
| Cr | 1 | 1.616 | 39.764 | 56.754 | 88.057 | 926 | 13.12 | 3.83 |
| Cr | 1 | 1.617 | 39.042 | 56.509 | 87.912 | 913 | 12.94 | 3.78 |
| Cr | 1 | 1.610 | 40.255 | 56.937 | 88.165 | 936 | 13.25 | 3.87 |
| Cr | 1 | 1.587 | 40.466 | 57.192 | 88.308 | 948 | 13.44 | 3.92 |
| Cr | 1 | 1.621 | 40.020 | 56.773 | 88.046 | 924 | 13.13 | 3.83 |
| Cr | 1 | 1.613 | 40.191 | 56.888 | 88.134 | 933 | 13.22 | 3.86 |
| Cr | 1 | 1.616 | 39.965 | 56.828 | 88.086 | 928 | 13.17 | 3.84 |
| Cr | 1 | 1.618 | 39.803 | 56.703 | 88.017 | 922 | 13.08 | 3.82 |
| Cr | 1 | 1.584 | 40.345 | 57.130 | 88.266 | 944 | 13.39 | 3.91 |
| La | 1 | 2.434 | 12.292 | 40.387 | 78.377 | 182 | 0.44 | 0.11 |
| La | 1 | 2.384 | 11.447 | 40.201 | 78.282 | 161 | 0.39 | 0.10 |
| La | 1 | 2.466 | 11.560 | 40.206 | 78.285 | 162 | 0.39 | 0.10 |
| La | 1 | 2.463 | 11.759 | 40.215 | 78.289 | 163 | 0.40 | 0.10 |

### Limits

As a test, six supercells were drawn from the harmonic phonons' own distribution of displacements, with zero-point motion. This is the rms force that the harmonic constants miss in them, as a share of the whole, at the first of 100, 300 and 600 K where it passes 40%. The test's supercell is smaller than the phonons', and has harmonic constants of its own. A large share need not shift an element's mean frequency much.

| T (K) | All atoms of S5 | O | Cr | La |
| --- | --- | --- | --- | --- |
| 600 | 47% | 53% | 37% | 46% |

The motion is harmonic, so the peaks are symmetric. These values have no error bar of their own. In S5 47% of the rms force at 600 K isn't harmonic, so its values at that temperature and above are rough. No separate long-range electric term is added to the phonons, so the splitting of longitudinal from transverse optical modes is missing at Γ and rough near it.

## Optical properties of La2Cr5O18 in polymorph S5

It is one ordered structure, in space group P1.

#### Set-up

The cell has 50 atoms, and these vectors in Å, which fix the axes x, y and z and all fractional coordinates: a₁ = (8.9363, 0.0004, 0.0304); a₂ = (0.6183, 8.9570, -0.0173); a₃ = (3.7874, 3.0169, 9.4196). The ground state is that of r²SCAN+rVV10 in VASP, at 600 eV on a 2×2×2 mesh, with 400 valence electrons.

```
       N       E                     dE             d eps       ncg     rms          rms(c)
DAV:   1    -0.604125447002E+03   -0.60413E+03   -0.26635E+01  7400   0.484E+01    0.102E+01
DAV:   2    -0.604836610720E+03   -0.71116E+00   -0.66161E+00  6488   0.565E+01    0.153E+01
DAV:   3    -0.602394167005E+03    0.24424E+01   -0.18443E+00  5248   0.411E+01    0.332E+00
DAV:   4    -0.602351446786E+03    0.42720E-01   -0.20351E+00  7920   0.158E+01    0.132E+00
DAV:   5    -0.602387225058E+03   -0.35778E-01   -0.46715E-01  7216   0.813E+00    0.127E+00
DAV:   6    -0.602393821574E+03   -0.65965E-02   -0.24662E-01  7792   0.509E+00    0.691E-01
DAV:   7    -0.602397850383E+03   -0.40288E-02   -0.72784E-02  7936   0.232E+00    0.656E-01
DAV:   8    -0.602399142186E+03   -0.12918E-02   -0.28858E-02  7936   0.134E+00    0.621E-01
DAV:   9    -0.602397660093E+03    0.14821E-02   -0.43720E-02  7896   0.165E+00    0.366E-01
DAV:  10    -0.602400892132E+03   -0.32320E-02   -0.25993E-02  7872   0.144E+00    0.483E-01
DAV:  11    -0.602399873183E+03    0.10189E-02   -0.70144E-03  7936   0.854E-01    0.459E-01
DAV:  12    -0.602401581703E+03   -0.17085E-02   -0.42585E-03  7168   0.401E-01    0.680E-01
DAV:  13    -0.602398000086E+03    0.35816E-02   -0.94371E-03  7376   0.694E-01    0.407E-01
DAV:  14    -0.602398671997E+03   -0.67191E-03   -0.15058E-02  7848   0.672E-01    0.200E-01
DAV:  15    -0.602398880064E+03   -0.20807E-03   -0.25480E-03  6992   0.417E-01    0.185E-01
DAV:  16    -0.602398779730E+03    0.10033E-03   -0.62668E-04  6016   0.248E-01    0.177E-01
DAV:  17    -0.602398567634E+03    0.21210E-03   -0.30728E-04  5808   0.172E-01    0.135E-01
DAV:  18    -0.602398447361E+03    0.12027E-03   -0.23008E-04  5584   0.123E-01    0.101E-01
DAV:  19    -0.602398327006E+03    0.12035E-03   -0.55471E-04  6744   0.130E-01    0.686E-02
DAV:  20    -0.602398326498E+03    0.50805E-06   -0.15390E-04  5576   0.133E-01    0.712E-02
DAV:  21    -0.602398324090E+03    0.24075E-05   -0.20482E-04  5616   0.107E-01    0.773E-02
DAV:  22    -0.602398331716E+03   -0.76260E-05   -0.48480E-05  3824   0.120E-01
   1 F= -.60239833E+03 E0= -.60239833E+03  d E =-.368619E-18
```

Its density was then held while many empty bands were found on other meshes. ε₂ is the sum of the squared dipoles of all the vertical transitions at each energy, broadened by Gaussians of 0.1 eV, since tetrahedra need too much memory in so large a cell. This treats electrons and holes as independent, so it has no excitons, no local fields and no transitions that need a phonon. These are the optical run's main settings.

```
ENCUT = 600
NBANDS = 416
ISMEAR = 0
SIGMA = 0.1
METAGGA = R2SCAN
LUSE_VDW = True
BPARAM = 11.95
CPARAM = 0.0093
ICHARG = 11
LOPTICS = True
OMEGAMAX = 120
NEDOS = 12001
CSHIFT = 1e-06
```

#### Convergence

On the 3×2×2 mesh VASP's real part begins with the static tensor:

```
  frequency dependent      REAL DIELECTRIC FUNCTION (independent particle, no local field effects) density-density
     E(ev)        X           Y           Z
    0.000000    4.920827    4.953957    5.050993
```

On the 4×3×3 mesh VASP's real part begins with the static tensor:

```
  frequency dependent      REAL DIELECTRIC FUNCTION (independent particle, no local field effects) density-density
     E(ev)        X           Y           Z
    0.000000    4.920884    4.954389    5.050785
```

| Mesh | Distinct points | Bands | Complete to (eV) | Least direct gap (eV) | ε₁(0) along x | Along y | Along z | Mean |
| --- | --- | --- | --- | --- | --- | --- | --- | --- |
| 3×2×2 | 8 | 416 | 22.87 | 2.534 | 4.920 | 4.953 | 5.050 | 4.974 |
| 4×3×3 | 19 | 416 | 22.85 | 2.527 | 4.920 | 4.954 | 5.050 | 4.974 |

A run is complete up to its top band's lowest level, measured from the valence top. VASP rounds the number of bands up to suit its processors, so two meshes can have unlike numbers. The finer mesh is the one used from here on. As a check, the static limit was also summed directly from the dipoles at the mesh's points, as ε = 1 + (8π e²/V) Σ w r²/ΔE, where r² is the squared dipole as a mean over x, y and z, with e² = 14.400 eV Å, V = 753.46 Å³ and w each point's weight with its spins. That gives 4.974, against 4.975 from VASP. Up to 20 eV, where both runs are complete, this sum is 4.773 on the coarser mesh and 4.774 on the finer. The table shows how this sum and the oscillator strengths build up with the transitions' energy.

| Up to (eV) | ε₁(0) so far | Electrons' worth of strength |
| --- | --- | --- |
| 3 | 1.116 | 0.51 |
| 4 | 2.085 | 7.04 |
| 5 | 2.682 | 13.61 |
| 6 | 3.185 | 21.87 |
| 7 | 3.613 | 31.81 |
| 8 | 3.971 | 42.77 |
| 9 | 4.200 | 51.75 |
| 10 | 4.327 | 57.90 |
| 12 | 4.456 | 66.41 |
| 14 | 4.565 | 76.36 |
| 16 | 4.633 | 84.75 |
| 18 | 4.704 | 95.97 |
| 20 | 4.774 | 109.61 |
| 22 | 4.851 | 128.36 |
| 24 | 4.927 | 149.91 |
| 26 | 4.944 | 155.75 |
| 28 | 4.951 | 158.40 |
| 30 | 4.954 | 159.58 |
| all | 4.974 | 183.61 |

A complete set of bands would give about the cell's 400 electrons, so 216 are missing, all in transitions above 22.85 eV. One electron's strength at the energy ΔE adds (4π e² ħ²/mV)/ΔE² = 1.83 eV²/ΔE² to the static permittivity. So the permittivity here is too low, by at most 216 × 1.83/22.85² = 0.76, and by less as far as those transitions lie higher.

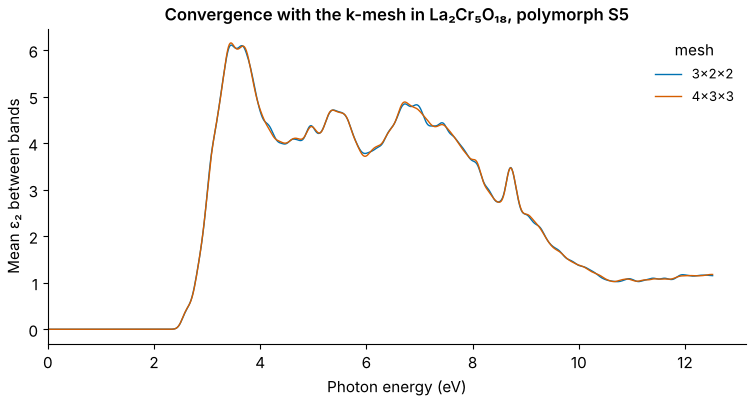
The mean ε₂ of transitions between bands on each k-mesh, as calculated, with no shift and no further smoothing.

#### The gap

The band edges were sought on the finer mesh and in a further run at the held density, at Γ and at the band edges' own points. These are VASP's levels in eV round the gap, where the edges and the least direct gap lie.

```
 k-point     2 :       0.0000    0.3333    0.0000
  band No.  band energies     occupation
    199       0.8493      2.00000
    200       0.9238      2.00000
    201       3.4707      0.00000
    202       3.5407      0.00000
 k-point     3 :      -0.3333    0.0000    0.3333
  band No.  band energies     occupation
    199       0.8811      2.00000
    200       0.9108      2.00000
    201       3.4439      0.00000
    202       3.4837      0.00000
 k-point     1 :       0.5000    0.0000    0.0000
  band No.  band energies     occupation
    199       0.8858      2.00000
    200       0.9184      2.00000
    201       3.4455      0.00000
    202       3.4935      0.00000
```

So r²SCAN+rVV10 has the valence top at (0, 0.333, 0) and the conduction bottom at (-0.333, 0, 0.333), and its gap is 3.4439 − 0.9238 = 2.520 eV. The least direct gap is 2.527 eV, at (0.5, 0, 0).

A semilocal functional tends to make gaps too narrow, so the levels were calculated again in the hybrid HSE06. A gap needs fewer k-points than a spectrum does. It was run at 500 eV on a 2×2×2 mesh, with the band edges' own points added at no weight where the mesh lacks them. r²SCAN was run first with the same settings and no rVV10, to give the starting orbitals and a gap to compare with.

```
 k-point     3 :       0.0000    0.5000    0.0000
  band No.  band energies     occupation
    199       0.8648      2.00000
    200       0.9417      2.00000
    201       3.4925      0.00000
    202       3.5699      0.00000
 k-point     5 :       0.0000    0.0000    0.5000
  band No.  band energies     occupation
    199       0.9038      2.00000
    200       0.9219      2.00000
    201       3.4576      0.00000
    202       3.5102      0.00000
 k-point     2 :       0.5000    0.0000    0.0000
  band No.  band energies     occupation
    199       0.8987      2.00000
    200       0.9333      2.00000
    201       3.4614      0.00000
    202       3.5084      0.00000
```

Its gap is 3.4576 − 0.9417 = 2.516 eV, and its least direct gap among these few points 2.528 eV. The hybrid then took these settings and cycles.

```
ENCUT = 500
NBANDS = 248
GGA = PE
LHFCALC = True
HFSCREEN = 0.20787
PRECFOCK = Fast
```

```
       N       E                     dE             d eps       ncg     rms          rms(c)
DAV:   1    -0.511044758813E+03   -0.51104E+03   -0.54034E+00  6776   0.369E+01    0.619E+00
DAV:   2    -0.510696780571E+03    0.34798E+00   -0.44491E+00  9160   0.229E+01    0.233E+00
DAV:   3    -0.510954051466E+03   -0.25727E+00   -0.98726E-01  9856   0.943E+00    0.294E+00
DAV:   4    -0.510889679352E+03    0.64372E-01   -0.13608E-01  8160   0.638E+00    0.214E+00
DAV:   5    -0.510910172808E+03   -0.20493E-01   -0.16545E-01  9920   0.247E+00    0.180E+00
DAV:   6    -0.510904407939E+03    0.57649E-02   -0.35912E-02  7704   0.290E+00    0.133E+00
DAV:   7    -0.510905926910E+03   -0.15190E-02   -0.23938E-02  7832   0.127E+00    0.108E+00
DAV:   8    -0.510904924093E+03    0.10028E-02   -0.28477E-03  4608   0.123E+00    0.827E-01
DAV:   9    -0.510904613312E+03    0.31078E-03   -0.28954E-03  4416   0.711E-01
   1 F= -.51090461E+03 E0= -.51090461E+03  d E =-.292081E-65
```

These are its levels at every point that was run.

```
 k-point     1 :       0.0000    0.0000    0.0000
  band No.  band energies     occupation
    199       0.1718      2.00000
    200       0.2296      2.00000
    201       3.9068      0.00000
    202       3.9572      0.00000
 k-point     2 :       0.5000    0.0000    0.0000
  band No.  band energies     occupation
    199       0.1913      2.00000
    200       0.2351      2.00000
    201       3.8967      0.00000
    202       3.9411      0.00000
 k-point     3 :       0.0000    0.5000    0.0000
  band No.  band energies     occupation
    199       0.1648      2.00000
    200       0.2390      2.00000
    201       3.9300      0.00000
    202       4.0209      0.00000
 k-point     4 :       0.5000    0.5000    0.0000
  band No.  band energies     occupation
    199       0.2000      2.00000
    200       0.2316      2.00000
    201       3.9023      0.00000
    202       4.0278      0.00000
 k-point     5 :       0.0000    0.0000    0.5000
  band No.  band energies     occupation
    199       0.1932      2.00000
    200       0.2245      2.00000
    201       3.8863      0.00000
    202       3.9463      0.00000
 k-point     6 :       0.5000    0.0000    0.5000
  band No.  band energies     occupation
    199       0.1612      2.00000
    200       0.2169      2.00000
    201       3.8938      0.00000
    202       3.9174      0.00000
 k-point     7 :       0.0000    0.5000    0.5000
  band No.  band energies     occupation
    199       0.2040      2.00000
    200       0.2250      2.00000
    201       3.9841      0.00000
    202       4.0447      0.00000
 k-point     8 :       0.5000    0.5000    0.5000
  band No.  band energies     occupation
    199       0.1973      2.00000
    200       0.2206      2.00000
    201       3.9728      0.00000
    202       3.9938      0.00000
 k-point     9 :       0.0000    0.3333    0.0000
  band No.  band energies     occupation
    199       0.1639      2.00000
    200       0.2354      2.00000
    201       3.9234      0.00000
    202       4.0010      0.00000
 k-point    10 :      -0.3333    0.0000    0.3333
  band No.  band energies     occupation
    199       0.1857      2.00000
    200       0.2271      2.00000
    201       3.8920      0.00000
    202       3.9339      0.00000
```

The valence top lies at (0, 0.5, 0) and the conduction bottom at (0, 0, 0.5), so the gap is 3.8863 − 0.2390 = 3.647 eV. Among these points the least direct gap is 3.662 eV, at (0.5, 0, 0). At the same settings the hybrid thus changes the gap by +1.131 eV. Those settings, with no rVV10, a lower cutoff and fewer points, take the gap from r²SCAN+rVV10's 2.520 to 2.516 eV, which no error bar here covers. Against the gap of the spectrum's own bands, HSE06's lies 3.6473 − 2.5201 = 1.1272 eV higher. Moving all their empty levels up by that puts their least direct gap at 2.527 + 1.127 = 3.65 eV.

For an error bar both were run again on a 1×1×1 mesh. First r²SCAN, then HSE06:

```
 k-point     2 :       0.0000    0.3333    0.0000
  band No.  band energies     occupation
    199       0.8596      2.00000
    200       0.9365      2.00000
    201       3.4889      0.00000
    202       3.5583      0.00000
 k-point     3 :      -0.3333    0.0000    0.3333
  band No.  band energies     occupation
    199       0.8909      2.00000
    200       0.9248      2.00000
    201       3.4622      0.00000
    202       3.5000      0.00000
```

```
 k-point     2 :       0.0000    0.3333    0.0000
  band No.  band energies     occupation
    199       0.1518      2.00000
    200       0.2259      2.00000
    201       3.9295      0.00000
    202       4.0074      0.00000
 k-point     3 :      -0.3333    0.0000    0.3333
  band No.  band energies     occupation
    199       0.1791      2.00000
    200       0.2225      2.00000
    201       3.8937      0.00000
    202       3.9368      0.00000
```

Here the gaps are 3.4622 − 0.9365 = 2.526 eV and 3.8937 − 0.2259 = 3.668 eV, so the hybrid's change is +1.142 eV. HSE06's gaps on the two meshes differ by |3.6473 − 3.6678| = 0.0205 eV.

Spin–orbit coupling was left out, since no p, d or f shell of arsenic or a heavier element makes up 5% of either band edge.

#### Which transitions are allowed

A transition's oscillator strength along an axis is f = ΔE |r|² / (ħ²/2m), with r the dipole between its two states, read from VASP's file WAVEDER. It is added up over degenerate levels, for one spin. ħ²/2m is 3.810 eV Å². Here and below, physical constants are CODATA's. V1 is the highest filled band and C1 the lowest empty one. Here a transition counts as allowed if f reaches 0.05 along some axis, as forbidden if it stays under 0.001, and as weak in between. These are the lowest at the points of the further run, among those from at most the 11 highest filled bands to at most the 7 lowest empty ones, with r²SCAN+rVV10's own energies.

At (0.5, 0, 0):

| ΔE (eV) | From | To | r² along x, y, z (Å²) | f along x | f along y | f along z | Kind |
| --- | --- | --- | --- | --- | --- | --- | --- |
| 2.527 | V1 (O p 96%) | C1 (Cr d 71% and O p 25%) | 0.0186, 0.0196, 0.0028 | 0.0123 | 0.0130 | 0.0019 | weak |
| 2.560 | V2 (O p 96%) | C1 (Cr d 71% and O p 25%) | 0.0130, 0.0053, 0.0312 | 0.0088 | 0.0035 | 0.0209 | weak |
| 2.575 | V1 (O p 96%) | C2 (Cr d 70% and O p 26%) | 0.0074, 0.0039, 0.0011 | 0.0050 | 0.0026 | 0.0008 | weak |
| 2.606 | V3 (O p 96%) | C1 (Cr d 71% and O p 25%) | 0.0006, 0.0063, 0.0047 | 0.0004 | 0.0043 | 0.0032 | weak |
| 2.608 | V2 (O p 96%) | C2 (Cr d 70% and O p 26%) | 0.0083, 0.0000, 0.0091 | 0.0057 | 0.0000 | 0.0063 | weak |
| 2.639 | V1 (O p 96%) | C3 (Cr d 69% and O p 27%) | 0.0258, 0.0013, 0.0100 | 0.0179 | 0.0009 | 0.0069 | weak |
| 2.654 | V3 (O p 96%) | C2 (Cr d 70% and O p 26%) | 0.0039, 0.0187, 0.0012 | 0.0027 | 0.0130 | 0.0008 | weak |
| 2.671 | V2 (O p 96%) | C3 (Cr d 69% and O p 27%) | 0.0014, 0.0000, 0.0009 | 0.0009 | 0.0000 | 0.0006 | forbidden |
| 2.683 | V1 (O p 96%) | C4 (Cr d 70% and O p 27%) | 0.0063, 0.0000, 0.0050 | 0.0044 | 0.0000 | 0.0035 | weak |
| 2.693 | V4 (O p 96%) | C1 (Cr d 71% and O p 25%) | 0.0080, 0.0017, 0.0001 | 0.0057 | 0.0012 | 0.0001 | weak |
| 2.716 | V2 (O p 96%) | C4 (Cr d 70% and O p 27%) | 0.0004, 0.0005, 0.0093 | 0.0003 | 0.0003 | 0.0066 | weak |
| 2.717 | V3 (O p 96%) | C3 (Cr d 69% and O p 27%) | 0.0001, 0.0017, 0.0031 | 0.0001 | 0.0012 | 0.0022 | weak |

At (0, 0.333, 0):

| ΔE (eV) | From | To | r² along x, y, z (Å²) | f along x | f along y | f along z | Kind |
| --- | --- | --- | --- | --- | --- | --- | --- |
| 2.547 | V1 (O p 96%) | C1 (Cr d 71% and O p 25%) | 0.0013, 0.0155, 0.0131 | 0.0009 | 0.0104 | 0.0087 | weak |
| 2.617 | V1 (O p 96%) | C2 (Cr d 69% and O p 26%) | 0.0012, 0.0166, 0.0162 | 0.0008 | 0.0114 | 0.0111 | weak |
| 2.621 | V2 (O p 96%) | C1 (Cr d 71% and O p 25%) | 0.0113, 0.0038, 0.0054 | 0.0078 | 0.0026 | 0.0037 | weak |
| 2.652 | V3 (O p 97%) | C1 (Cr d 71% and O p 25%) | 0.0075, 0.0119, 0.0011 | 0.0052 | 0.0083 | 0.0008 | weak |
| 2.676 | V1 (O p 96%) | C3 (Cr d 68% and O p 28%) | 0.0033, 0.0070, 0.0031 | 0.0023 | 0.0050 | 0.0022 | weak |
| 2.691 | V2 (O p 96%) | C2 (Cr d 69% and O p 26%) | 0.0003, 0.0046, 0.0025 | 0.0002 | 0.0033 | 0.0018 | weak |
| 2.708 | V1 (O p 96%) | C4 (Cr d 68% and O p 28%) | 0.0023, 0.0053, 0.0052 | 0.0017 | 0.0038 | 0.0037 | weak |
| 2.722 | V3 (O p 97%) | C2 (Cr d 69% and O p 26%) | 0.0003, 0.0021, 0.0011 | 0.0002 | 0.0015 | 0.0008 | weak |
| 2.726 | V4 (O p 96%) | C1 (Cr d 71% and O p 25%) | 0.0017, 0.0183, 0.0001 | 0.0012 | 0.0131 | 0.0001 | weak |
| 2.740 | V1 (O p 96%) | C5 (Cr d 68% and O p 28%) | 0.0030, 0.0003, 0.0011 | 0.0021 | 0.0002 | 0.0008 | weak |
| 2.751 | V2 (O p 96%) | C3 (Cr d 68% and O p 28%) | 0.0026, 0.0019, 0.0020 | 0.0019 | 0.0014 | 0.0014 | weak |
| 2.777 | V5 (O p 97%) | C1 (Cr d 71% and O p 25%) | 0.0221, 0.0040, 0.0034 | 0.0161 | 0.0029 | 0.0025 | weak |

At (-0.333, 0, 0.333):

| ΔE (eV) | From | To | r² along x, y, z (Å²) | f along x | f along y | f along z | Kind |
| --- | --- | --- | --- | --- | --- | --- | --- |
| 2.533 | V1 (O p 96%) | C1 (Cr d 71% and O p 24%) | 0.0060, 0.0149, 0.0063 | 0.0040 | 0.0099 | 0.0042 | weak |
| 2.563 | V2 (O p 96%) | C1 (Cr d 71% and O p 24%) | 0.0152, 0.0114, 0.0131 | 0.0102 | 0.0076 | 0.0088 | weak |
| 2.573 | V1 (O p 96%) | C2 (Cr d 70% and O p 26%) | 0.0231, 0.0025, 0.0036 | 0.0156 | 0.0017 | 0.0025 | weak |
| 2.603 | V2 (O p 96%) | C2 (Cr d 70% and O p 26%) | 0.0010, 0.0027, 0.0149 | 0.0007 | 0.0019 | 0.0101 | weak |
| 2.614 | V3 (O p 96%) | C1 (Cr d 71% and O p 24%) | 0.0023, 0.0025, 0.0042 | 0.0016 | 0.0017 | 0.0029 | weak |
| 2.653 | V3 (O p 96%) | C2 (Cr d 70% and O p 26%) | 0.0012, 0.0088, 0.0003 | 0.0009 | 0.0061 | 0.0002 | weak |
| 2.654 | V1 (O p 96%) | C3 (Cr d 69% and O p 27%) | 0.0164, 0.0005, 0.0057 | 0.0114 | 0.0003 | 0.0040 | weak |
| 2.679 | V4 (O p 96%) | C1 (Cr d 71% and O p 24%) | 0.0134, 0.0051, 0.0060 | 0.0094 | 0.0036 | 0.0042 | weak |
| 2.684 | V2 (O p 96%) | C3 (Cr d 69% and O p 27%) | 0.0014, 0.0015, 0.0024 | 0.0010 | 0.0010 | 0.0017 | weak |
| 2.718 | V4 (O p 96%) | C2 (Cr d 70% and O p 26%) | 0.0004, 0.0001, 0.0015 | 0.0003 | 0.0001 | 0.0010 | weak |
| 2.722 | V1 (O p 96%) | C4 (Cr d 68% and O p 28%) | 0.0057, 0.0031, 0.0002 | 0.0041 | 0.0022 | 0.0001 | weak |
| 2.734 | V3 (O p 96%) | C3 (Cr d 69% and O p 27%) | 0.0010, 0.0113, 0.0060 | 0.0007 | 0.0081 | 0.0043 | weak |

At Γ:

| ΔE (eV) | From | To | r² along x, y, z (Å²) | f along x | f along y | f along z | Kind |
| --- | --- | --- | --- | --- | --- | --- | --- |
| 2.543 | V1 (O p 96%) | C1 (Cr d 71% and O p 25%) | 0.0010, 0.0014, 0.0011 | 0.0007 | 0.0009 | 0.0008 | forbidden |
| 2.588 | V1 (O p 96%) | C2 (Cr d 69% and O p 26%) | 0.0003, 0.0236, 0.0108 | 0.0002 | 0.0160 | 0.0073 | weak |
| 2.604 | V2 (O p 97%) | C1 (Cr d 71% and O p 25%) | 0.0201, 0.0423, 0.0000 | 0.0137 | 0.0289 | 0.0000 | weak |
| 2.625 | V3 (O p 95%) | C1 (Cr d 71% and O p 25%) | 0.0028, 0.0121, 0.0099 | 0.0019 | 0.0083 | 0.0068 | weak |
| 2.643 | V1 (O p 96%) | C3 (Cr d 69% and O p 27%) | 0.0002, 0.0001, 0.0032 | 0.0001 | 0.0001 | 0.0022 | weak |
| 2.650 | V2 (O p 97%) | C2 (Cr d 69% and O p 26%) | 0.0004, 0.0013, 0.0001 | 0.0003 | 0.0009 | 0.0001 | forbidden |
| 2.671 | V3 (O p 95%) | C2 (Cr d 69% and O p 26%) | 0.0009, 0.0096, 0.0029 | 0.0006 | 0.0067 | 0.0021 | weak |
| 2.696 | V1 (O p 96%) | C4 (Cr d 69% and O p 27%) | 0.0045, 0.0016, 0.0043 | 0.0032 | 0.0012 | 0.0030 | weak |
| 2.704 | V2 (O p 97%) | C3 (Cr d 69% and O p 27%) | 0.0022, 0.0001, 0.0019 | 0.0015 | 0.0001 | 0.0013 | weak |
| 2.715 | V4 (O p 96%) | C1 (Cr d 71% and O p 25%) | 0.0010, 0.0095, 0.0025 | 0.0007 | 0.0067 | 0.0018 | weak |
| 2.725 | V3 (O p 95%) | C3 (Cr d 69% and O p 27%) | 0.0029, 0.0082, 0.0010 | 0.0021 | 0.0059 | 0.0007 | weak |
| 2.730 | V1 (O p 96%) | C5 (Cr d 69% and O p 27%) | 0.0014, 0.0088, 0.0249 | 0.0010 | 0.0063 | 0.0178 | weak |

The lowest transition, at (0.5, 0, 0), goes from O p 96% to Cr d 71% and O p 25%. It is weak, with f = 0.013 along y. None of the transitions listed is allowed.

#### The spectrum

These are rows of VASP's imaginary part, every 0.1 eV and then every 0.5, on the 4×3×3 mesh, from just under the gap, before any shift.

```
  frequency dependent IMAGINARY DIELECTRIC FUNCTION (independent particle, no local field effects) density-density
     E(ev)      X         Y         Z
    2.300000    0.000173    0.000288    0.000206
    2.400000    0.010505    0.016556    0.012161
    2.500000    0.124799    0.172667    0.133342
    2.600000    0.390247    0.441476    0.377532
    2.700000    0.658428    0.675091    0.557637
    2.800000    1.255925    1.247216    0.927653
    2.900000    2.136835    2.017432    1.470860
    3.000000    3.251616    3.264117    2.204551
    3.100000    4.184994    4.586654    2.958022
    3.200000    5.048335    4.928121    3.819536
    3.300000    6.050754    5.538809    4.497052
    3.400000    7.039793    6.085111    5.082663
    3.500000    6.721253    5.876702    5.671652
    3.600000    5.989897    6.078471    6.013876
    3.700000    5.364308    6.344299    6.524637
    3.800000    4.937591    5.367089    6.831639
    3.900000    4.735060    4.452637    6.244409
    4.000000    4.491537    4.148458    5.504495
    4.100000    4.153195    3.966978    5.203605
    4.200000    3.839472    3.771278    5.095548
    4.300000    3.558993    3.595000    5.068053
    4.400000    3.442395    3.633729    5.003832
    4.500000    3.579641    3.787183    4.655261
    4.600000    3.913662    3.856430    4.473479
    4.700000    4.165116    4.039611    4.108580
    4.800000    4.298248    4.332811    3.673203
    4.900000    4.487435    4.430789    3.888838
    5.000000    4.353365    4.259120    4.402181
    5.100000    4.104533    4.166904    4.423670
    5.200000    4.355800    4.329019    4.374203
    5.300000    4.690590    4.743801    4.500028
    5.400000    4.633601    4.922233    4.543665
    5.500000    4.512970    4.720202    4.781281
    5.600000    4.542929    4.483080    4.789765
    5.700000    4.330039    4.205747    4.483885
    5.800000    3.898727    4.006669    4.182713
    5.900000    3.494294    3.877671    4.008371
    6.000000    3.425214    3.778209    4.002616
    6.100000    3.433539    3.972078    4.144867
    6.200000    3.389812    4.099459    4.279684
    6.300000    3.482117    4.180520    4.370609
    6.400000    3.758853    4.305351    4.551467
    6.500000    4.092541    4.394190    4.609895
    6.600000    4.669069    4.506408    4.745819
    6.700000    5.020903    4.667512    4.959355
    6.800000    4.891148    4.594569    5.047993
    6.900000    4.736963    4.396919    5.172506
    7.000000    4.681796    4.186442    5.207425
    7.100000    4.543721    4.217683    4.936126
    7.200000    4.302120    4.254350    4.688962
    7.300000    4.279657    4.214874    4.557402
    7.400000    4.371865    4.137402    4.670748
    7.500000    4.015111    4.132949    4.915169
    7.600000    3.814857    4.210486    4.654897
    7.700000    3.752831    4.028534    4.375786
    7.800000    3.639197    3.726927    4.268834
    7.900000    3.543666    3.675092    4.010235
    8.000000    3.446433    3.750476    3.774336
    8.100000    3.322232    3.713317    3.610386
    8.200000    2.895297    3.214896    3.405545
    8.300000    2.628800    2.920917    3.352165
    8.400000    2.449489    2.817022    3.164808
    8.500000    2.404214    2.823697    2.959990
    8.600000    2.832392    3.132836    2.862719
    8.700000    3.659372    3.835847    2.885545
    8.800000    3.213468    3.454312    2.810821
    8.900000    2.413615    2.682604    2.783077
    9.000000    2.166098    2.451159    2.819451
    9.100000    2.152954    2.407180    2.660249
    9.200000    2.117848    2.262964    2.440831
    9.300000    2.083118    2.018814    2.265555
    9.400000    1.942742    1.785392    2.058492
    9.500000    1.752510    1.684747    1.896712
    9.600000    1.662662    1.648710    1.778626
    9.700000    1.581718    1.576110    1.658648
    9.800000    1.467538    1.489072    1.541203
    9.900000    1.365030    1.467251    1.460204
   10.000000    1.290092    1.428275    1.419835
   10.100000    1.246885    1.374174    1.391924
   10.200000    1.195566    1.250504    1.354536
   10.300000    1.153455    1.200984    1.274646
   10.400000    1.129621    1.195120    1.138904
   10.500000    1.118622    1.109583    1.028610
   10.600000    1.090629    1.038130    0.981976
   10.700000    1.104623    1.024531    0.950781
   10.800000    1.130061    1.091695    0.963620
   10.900000    1.118048    1.127309    0.999601
   11.000000    1.056310    1.109110    1.006499
   11.100000    1.014837    1.099255    0.985951
   11.200000    1.028002    1.142231    0.997627
   11.300000    1.039076    1.164709    0.981785
   11.400000    1.086395    1.167879    0.987050
   11.500000    1.115728    1.116152    1.002028
   11.600000    1.086318    1.097815    1.055098
   11.700000    1.059155    1.066929    1.111304
   11.800000    1.061692    1.056121    1.184733
   11.900000    1.098139    1.056717    1.256656
   12.000000    1.136446    1.074630    1.239692
   12.100000    1.138891    1.084245    1.237631
   12.200000    1.108813    1.119071    1.228397
   12.300000    1.095727    1.144798    1.209628
   12.400000    1.137664    1.149394    1.207312
   12.500000    1.160574    1.150106    1.224046
   13.000000    1.132396    1.104535    1.178181
   13.500000    1.064108    1.104327    1.022097
   14.000000    0.955105    0.926037    0.825117
   14.500000    0.812929    0.835214    0.751684
   15.000000    0.784854    0.793549    0.746284
   15.500000    0.806075    0.789789    0.804050
   16.000000    0.866500    0.871453    0.857831
   16.500000    0.962678    0.953272    0.938923
   17.000000    0.900161    0.999184    0.955991
   17.500000    0.944691    0.958806    0.943119
   18.000000    1.052615    1.074655    1.047536
   18.500000    1.034044    1.125614    1.015356
   19.000000    0.960414    0.940420    0.910044
   19.500000    1.100795    1.043009    1.006718
   20.000000    1.186487    1.211246    1.123086
   20.500000    1.232156    1.200151    1.035533
   21.000000    1.485249    1.245968    1.978755
   21.500000    1.387565    1.254484    1.244450
   22.000000    1.593886    1.045456    1.533462
   22.500000    2.044731    1.711993    1.813409
```

Every transition under 30 eV was moved up by the 1.127 eV that brings the gap to HSE06's, with its dipole kept, and ε₁ was found again. That takes the mean static permittivity from 4.97 to 4.31, with principal values from 4.08 to 4.52.

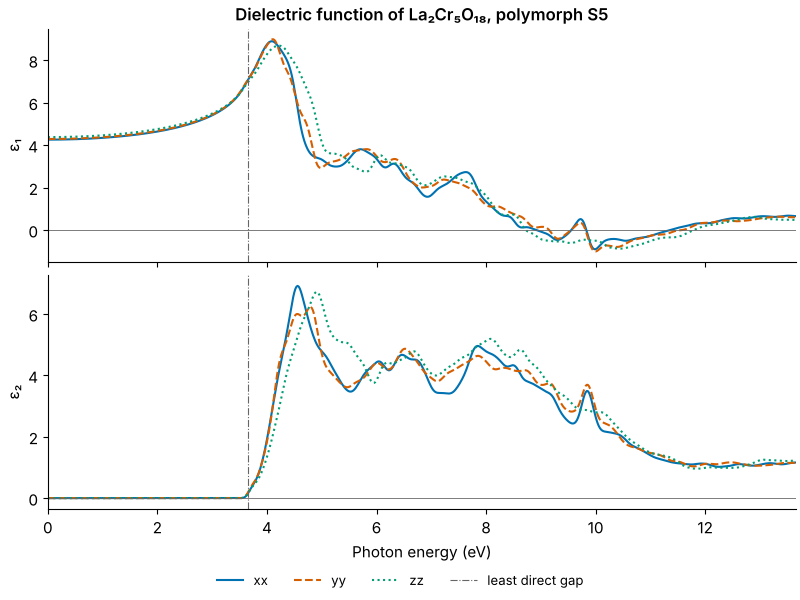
The real (top) and imaginary (bottom) diagonal parts of the dielectric tensor from independent transitions in r²SCAN+rVV10, moved up by 1.13 eV to HSE06's gap, smoothed by 0.05 eV.

The table gives the tensor that results, in the axes above, each value as a mean over 0.02 eV. The complex index is n + ik = √ε, the absorption coefficient is α = 4πk/λ, and the reflectance face on is |(√ε − 1)/(√ε + 1)|². In the table n, k and α are those of the mean of the tensor's diagonal, and R is the mean over its three principal polarisations.

| Energy (eV) | ε₁ xx | ε₁ yy | ε₁ zz | ε₁ xy | ε₁ xz | ε₁ yz | ε₂ xx | ε₂ yy | ε₂ zz | ε₂ xy | ε₂ xz | ε₂ yz | n | k | α (1/µm) | R (%) |
| --- | --- | --- | --- | --- | --- | --- | --- | --- | --- | --- | --- | --- | --- | --- | --- | --- |
| 0.0 | 4.26 | 4.29 | 4.37 | 0.19 | -0.09 | -0.04 | 0.00 | 0.00 | 0.00 | 0.00 | 0.00 | 0.00 | 2.075 | 0.000 | 0.00 | 12.2 |
| 0.5 | 4.28 | 4.31 | 4.39 | 0.19 | -0.09 | -0.04 | 0.00 | 0.00 | 0.00 | 0.00 | 0.00 | 0.00 | 2.080 | 0.000 | 0.00 | 12.3 |
| 1.0 | 4.34 | 4.37 | 4.46 | 0.19 | -0.10 | -0.04 | 0.00 | 0.00 | 0.00 | 0.00 | 0.00 | 0.00 | 2.095 | 0.000 | 0.00 | 12.5 |
| 1.5 | 4.45 | 4.48 | 4.57 | 0.19 | -0.10 | -0.05 | 0.00 | 0.00 | 0.00 | 0.00 | 0.00 | 0.00 | 2.122 | 0.000 | 0.00 | 12.9 |
| 2.0 | 4.64 | 4.67 | 4.75 | 0.20 | -0.11 | -0.06 | 0.00 | 0.00 | 0.00 | 0.00 | 0.00 | 0.00 | 2.164 | 0.000 | 0.00 | 13.5 |
| 2.5 | 4.92 | 4.95 | 5.03 | 0.22 | -0.12 | -0.07 | 0.00 | 0.00 | 0.00 | 0.00 | 0.00 | 0.00 | 2.229 | 0.000 | 0.00 | 14.5 |
| 2.7 | 5.08 | 5.11 | 5.18 | 0.22 | -0.12 | -0.08 | 0.00 | 0.00 | 0.00 | 0.00 | 0.00 | 0.00 | 2.264 | 0.000 | 0.00 | 15.0 |
| 2.8 | 5.18 | 5.20 | 5.27 | 0.23 | -0.13 | -0.09 | 0.00 | 0.00 | 0.00 | 0.00 | 0.00 | 0.00 | 2.284 | 0.000 | 0.00 | 15.3 |
| 2.9 | 5.28 | 5.31 | 5.37 | 0.23 | -0.13 | -0.10 | 0.00 | 0.00 | 0.00 | 0.00 | 0.00 | 0.00 | 2.307 | 0.000 | 0.00 | 15.6 |
| 3.0 | 5.40 | 5.43 | 5.48 | 0.23 | -0.14 | -0.11 | 0.00 | 0.00 | 0.00 | 0.00 | 0.00 | 0.00 | 2.332 | 0.000 | 0.00 | 16.0 |
| 3.1 | 5.54 | 5.56 | 5.61 | 0.24 | -0.15 | -0.12 | 0.00 | 0.00 | 0.00 | 0.00 | 0.00 | 0.00 | 2.360 | 0.000 | 0.00 | 16.4 |
| 3.2 | 5.69 | 5.72 | 5.76 | 0.25 | -0.16 | -0.14 | 0.00 | 0.00 | 0.00 | 0.00 | 0.00 | 0.00 | 2.392 | 0.000 | 0.00 | 16.8 |
| 3.3 | 5.88 | 5.91 | 5.93 | 0.26 | -0.17 | -0.16 | 0.00 | 0.00 | 0.00 | 0.00 | 0.00 | 0.00 | 2.430 | 0.000 | 0.00 | 17.4 |
| 3.4 | 6.11 | 6.14 | 6.13 | 0.27 | -0.19 | -0.18 | 0.00 | 0.00 | 0.00 | 0.00 | 0.00 | 0.00 | 2.475 | 0.000 | 0.00 | 18.0 |
| 3.5 | 6.41 | 6.44 | 6.40 | 0.30 | -0.22 | -0.24 | 0.00 | 0.00 | 0.00 | 0.00 | 0.00 | 0.00 | 2.533 | 0.000 | 0.00 | 18.8 |
| 3.6 | 6.83 | 6.87 | 6.78 | 0.35 | -0.27 | -0.32 | 0.00 | 0.00 | 0.00 | 0.00 | 0.00 | 0.00 | 2.612 | 0.000 | 0.00 | 19.9 |
| 3.7 | 7.26 | 7.25 | 7.12 | 0.32 | -0.28 | -0.32 | 0.32 | 0.38 | 0.32 | 0.16 | -0.11 | -0.18 | 2.686 | 0.063 | 2.36 | 20.9 |
| 3.8 | 7.71 | 7.67 | 7.42 | 0.22 | -0.27 | -0.30 | 0.57 | 0.59 | 0.50 | 0.17 | -0.14 | -0.19 | 2.758 | 0.100 | 3.86 | 21.9 |
| 3.9 | 8.31 | 8.26 | 7.89 | 0.17 | -0.28 | -0.39 | 1.06 | 1.06 | 0.80 | 0.19 | -0.24 | -0.30 | 2.860 | 0.170 | 6.74 | 23.4 |
| 4.0 | 8.77 | 8.70 | 8.29 | 0.01 | -0.17 | -0.33 | 1.88 | 1.80 | 1.32 | 0.20 | -0.35 | -0.46 | 2.944 | 0.283 | 11.47 | 24.7 |
| 4.1 | 8.95 | 9.08 | 8.59 | -0.22 | 0.00 | -0.31 | 2.94 | 2.85 | 1.99 | 0.00 | -0.32 | -0.59 | 3.010 | 0.431 | 17.89 | 26.0 |
| 4.2 | 8.68 | 8.69 | 8.69 | -0.15 | 0.01 | -0.10 | 3.96 | 4.30 | 2.75 | -0.43 | -0.15 | -0.87 | 3.010 | 0.610 | 25.95 | 26.9 |
| 4.3 | 8.31 | 7.77 | 8.66 | 0.24 | -0.06 | 0.31 | 4.80 | 4.87 | 3.58 | -0.61 | -0.28 | -0.86 | 2.966 | 0.744 | 32.45 | 27.4 |
| 4.4 | 7.84 | 7.38 | 8.26 | 0.57 | 0.22 | 0.54 | 5.73 | 5.33 | 4.36 | -0.58 | -0.20 | -0.55 | 2.932 | 0.877 | 39.11 | 28.0 |
| 4.5 | 6.77 | 6.54 | 7.89 | 0.89 | 0.04 | 0.43 | 6.84 | 6.01 | 4.90 | -0.30 | 0.09 | -0.47 | 2.854 | 1.037 | 47.29 | 28.6 |
| 4.6 | 5.00 | 5.55 | 7.42 | 0.88 | -0.19 | 0.71 | 6.93 | 5.96 | 5.52 | 0.02 | -0.16 | -0.52 | 2.699 | 1.137 | 53.02 | 28.4 |
| 4.7 | 4.00 | 5.21 | 6.78 | 0.81 | 0.13 | 0.96 | 6.19 | 5.93 | 5.95 | 0.24 | -0.39 | -0.12 | 2.586 | 1.165 | 55.48 | 27.6 |
| 4.8 | 3.53 | 4.30 | 6.26 | 0.58 | 0.41 | 0.78 | 5.52 | 6.39 | 6.35 | 0.43 | -0.13 | 0.31 | 2.489 | 1.223 | 59.49 | 27.4 |
| 4.9 | 3.41 | 3.04 | 5.24 | 0.33 | 0.43 | 0.48 | 5.02 | 5.69 | 6.83 | 0.29 | 0.17 | 0.46 | 2.337 | 1.251 | 62.15 | 26.4 |
| 5.0 | 3.34 | 2.88 | 4.04 | 0.36 | 0.23 | 0.21 | 4.78 | 4.63 | 6.45 | 0.16 | 0.50 | 0.42 | 2.204 | 1.199 | 60.77 | 24.5 |
| 5.1 | 3.12 | 3.16 | 3.61 | 0.38 | -0.16 | 0.16 | 4.58 | 4.19 | 5.66 | 0.11 | 0.50 | 0.27 | 2.136 | 1.126 | 58.22 | 23.0 |
| 5.2 | 2.99 | 3.22 | 3.61 | 0.47 | -0.26 | 0.15 | 4.23 | 4.03 | 5.26 | 0.06 | 0.34 | 0.29 | 2.102 | 1.072 | 56.48 | 21.9 |
| 5.3 | 2.98 | 3.28 | 3.56 | 0.55 | -0.34 | 0.09 | 3.93 | 3.82 | 5.12 | 0.11 | 0.34 | 0.29 | 2.082 | 1.031 | 55.37 | 21.2 |
| 5.4 | 3.09 | 3.39 | 3.47 | 0.57 | -0.52 | 0.06 | 3.62 | 3.64 | 5.06 | 0.19 | 0.25 | 0.26 | 2.073 | 0.991 | 54.22 | 20.5 |
| 5.5 | 3.35 | 3.64 | 3.17 | 0.56 | -0.57 | 0.07 | 3.45 | 3.60 | 5.06 | 0.21 | 0.05 | 0.30 | 2.080 | 0.970 | 54.09 | 20.3 |
| 5.6 | 3.69 | 3.74 | 2.91 | 0.57 | -0.54 | -0.04 | 3.51 | 3.76 | 4.73 | 0.20 | -0.04 | 0.40 | 2.088 | 0.958 | 54.38 | 20.3 |
| 5.7 | 3.84 | 3.75 | 2.85 | 0.68 | -0.58 | -0.21 | 3.83 | 3.83 | 4.53 | 0.18 | -0.14 | 0.39 | 2.101 | 0.967 | 55.84 | 20.6 |
| 5.8 | 3.73 | 3.82 | 2.69 | 0.87 | -0.58 | -0.43 | 4.12 | 3.97 | 4.24 | 0.31 | -0.31 | 0.35 | 2.092 | 0.981 | 57.69 | 20.8 |
| 5.9 | 3.57 | 3.77 | 2.88 | 0.95 | -0.46 | -0.67 | 4.26 | 4.25 | 3.75 | 0.61 | -0.45 | 0.03 | 2.089 | 0.978 | 58.49 | 20.5 |
| 6.0 | 3.39 | 3.47 | 3.46 | 0.82 | -0.36 | -0.53 | 4.45 | 4.44 | 3.77 | 1.00 | -0.53 | -0.40 | 2.108 | 1.001 | 60.88 | 20.6 |
| 6.1 | 2.98 | 3.19 | 3.55 | 0.34 | -0.19 | -0.20 | 4.44 | 4.32 | 4.30 | 1.20 | -0.62 | -0.58 | 2.082 | 1.046 | 64.69 | 21.0 |
| 6.2 | 2.94 | 3.21 | 3.21 | 0.00 | 0.00 | 0.15 | 4.12 | 4.17 | 4.44 | 0.97 | -0.57 | -0.53 | 2.047 | 1.036 | 65.12 | 20.8 |
| 6.3 | 3.18 | 3.36 | 3.15 | -0.08 | 0.09 | 0.31 | 4.24 | 4.26 | 4.36 | 0.79 | -0.48 | -0.27 | 2.073 | 1.034 | 66.01 | 21.1 |
| 6.4 | 3.00 | 3.31 | 3.12 | -0.16 | 0.19 | 0.22 | 4.64 | 4.64 | 4.48 | 0.69 | -0.41 | -0.15 | 2.086 | 1.099 | 71.31 | 22.3 |
| 6.5 | 2.54 | 2.87 | 2.99 | -0.28 | 0.28 | 0.32 | 4.68 | 4.91 | 4.54 | 0.54 | -0.27 | -0.18 | 2.034 | 1.158 | 76.26 | 23.0 |
| 6.6 | 2.32 | 2.38 | 2.91 | -0.31 | 0.27 | 0.42 | 4.52 | 4.78 | 4.70 | 0.30 | -0.08 | 0.08 | 1.981 | 1.178 | 78.81 | 23.0 |
| 6.7 | 2.17 | 2.15 | 2.51 | -0.22 | 0.12 | 0.20 | 4.53 | 4.54 | 4.82 | -0.01 | 0.08 | 0.23 | 1.928 | 1.201 | 81.55 | 23.0 |
| 6.8 | 1.77 | 1.99 | 2.16 | 0.16 | -0.06 | 0.08 | 4.42 | 4.29 | 4.59 | -0.19 | 0.03 | 0.14 | 1.848 | 1.200 | 82.70 | 22.6 |
| 6.9 | 1.54 | 2.02 | 2.09 | 0.52 | -0.11 | 0.12 | 4.03 | 4.04 | 4.25 | -0.01 | -0.05 | 0.11 | 1.790 | 1.148 | 80.28 | 21.6 |
| 7.0 | 1.61 | 2.05 | 2.19 | 0.62 | -0.12 | 0.07 | 3.59 | 3.92 | 4.05 | 0.26 | -0.09 | 0.20 | 1.771 | 1.088 | 77.18 | 20.3 |
| 7.1 | 1.91 | 2.19 | 2.39 | 0.64 | -0.14 | -0.03 | 3.41 | 3.77 | 3.97 | 0.46 | -0.13 | 0.13 | 1.798 | 1.034 | 74.43 | 19.3 |
| 7.2 | 2.07 | 2.40 | 2.52 | 0.56 | -0.10 | 0.03 | 3.43 | 3.90 | 4.10 | 0.71 | -0.21 | 0.06 | 1.843 | 1.033 | 75.42 | 19.3 |
| 7.3 | 2.19 | 2.34 | 2.52 | 0.36 | -0.04 | 0.08 | 3.40 | 4.09 | 4.26 | 0.81 | -0.16 | 0.16 | 1.860 | 1.053 | 77.89 | 19.7 |
| 7.4 | 2.43 | 2.27 | 2.47 | 0.22 | -0.09 | -0.03 | 3.43 | 4.16 | 4.34 | 0.82 | -0.12 | 0.25 | 1.875 | 1.060 | 79.53 | 19.9 |
| 7.5 | 2.63 | 2.22 | 2.44 | 0.08 | -0.16 | -0.19 | 3.68 | 4.27 | 4.51 | 0.82 | -0.17 | 0.23 | 1.903 | 1.091 | 82.91 | 20.7 |
| 7.6 | 2.73 | 2.09 | 2.29 | -0.04 | -0.14 | -0.31 | 3.99 | 4.38 | 4.61 | 0.71 | -0.25 | 0.12 | 1.911 | 1.132 | 87.19 | 21.6 |
| 7.7 | 2.71 | 1.97 | 2.25 | -0.06 | -0.09 | -0.36 | 4.50 | 4.46 | 4.69 | 0.60 | -0.30 | -0.10 | 1.926 | 1.181 | 92.19 | 22.6 |
| 7.8 | 2.20 | 1.78 | 2.11 | 0.03 | -0.05 | -0.18 | 4.99 | 4.63 | 4.91 | 0.50 | -0.29 | -0.31 | 1.908 | 1.270 | 100.38 | 24.1 |
| 7.9 | 1.62 | 1.41 | 1.86 | 0.11 | 0.00 | 0.05 | 4.93 | 4.63 | 5.02 | 0.57 | -0.36 | -0.26 | 1.838 | 1.322 | 105.87 | 24.9 |
| 8.0 | 1.34 | 1.17 | 1.64 | 0.10 | 0.13 | 0.14 | 4.77 | 4.46 | 5.13 | 0.64 | -0.30 | -0.14 | 1.783 | 1.341 | 108.77 | 25.2 |
| 8.1 | 1.11 | 1.08 | 1.25 | 0.05 | 0.14 | 0.12 | 4.71 | 4.23 | 5.23 | 0.64 | -0.17 | -0.03 | 1.733 | 1.363 | 111.86 | 25.5 |
| 8.2 | 0.85 | 1.14 | 0.84 | 0.13 | 0.07 | 0.09 | 4.59 | 4.18 | 5.03 | 0.66 | -0.08 | 0.02 | 1.679 | 1.369 | 113.80 | 25.7 |
| 8.3 | 0.66 | 1.04 | 0.71 | 0.09 | -0.06 | 0.04 | 4.38 | 4.26 | 4.74 | 0.78 | -0.08 | 0.09 | 1.633 | 1.366 | 114.89 | 25.6 |
| 8.4 | 0.68 | 0.88 | 0.69 | 0.09 | -0.10 | -0.10 | 4.25 | 4.23 | 4.60 | 0.86 | -0.18 | 0.11 | 1.608 | 1.356 | 115.41 | 25.4 |
| 8.5 | 0.49 | 0.75 | 0.76 | -0.06 | -0.06 | -0.19 | 4.38 | 4.16 | 4.61 | 1.07 | -0.24 | -0.04 | 1.597 | 1.372 | 118.24 | 25.6 |
| 8.6 | 0.10 | 0.68 | 0.54 | -0.33 | -0.08 | -0.13 | 4.13 | 4.13 | 4.88 | 1.00 | -0.21 | -0.15 | 1.556 | 1.407 | 122.62 | 26.5 |
| 8.7 | 0.14 | 0.54 | 0.02 | -0.35 | -0.16 | -0.09 | 3.82 | 4.18 | 4.75 | 0.84 | -0.33 | -0.18 | 1.499 | 1.419 | 125.10 | 27.1 |
| 8.8 | 0.12 | 0.22 | -0.12 | -0.29 | -0.07 | -0.05 | 3.78 | 4.11 | 4.42 | 0.92 | -0.48 | -0.28 | 1.445 | 1.420 | 126.62 | 27.3 |
| 8.9 | 0.01 | 0.09 | -0.24 | -0.48 | 0.09 | 0.11 | 3.68 | 3.80 | 4.32 | 1.08 | -0.56 | -0.32 | 1.394 | 1.410 | 127.23 | 27.0 |
| 9.0 | -0.08 | 0.16 | -0.45 | -0.80 | 0.31 | 0.22 | 3.58 | 3.68 | 4.09 | 1.03 | -0.51 | -0.27 | 1.353 | 1.398 | 127.48 | 26.9 |
| 9.1 | -0.16 | 0.14 | -0.50 | -0.99 | 0.41 | 0.36 | 3.46 | 3.71 | 3.82 | 0.74 | -0.34 | -0.16 | 1.322 | 1.385 | 127.75 | 27.4 |
| 9.2 | -0.34 | -0.16 | -0.52 | -0.90 | 0.39 | 0.32 | 3.39 | 3.78 | 3.66 | 0.51 | -0.18 | 0.06 | 1.282 | 1.408 | 131.33 | 28.7 |
| 9.3 | -0.51 | -0.47 | -0.55 | -0.86 | 0.27 | 0.17 | 3.01 | 3.36 | 3.46 | 0.55 | -0.11 | 0.08 | 1.184 | 1.383 | 130.33 | 28.8 |
| 9.4 | -0.37 | -0.32 | -0.52 | -1.02 | 0.24 | 0.15 | 2.69 | 2.97 | 3.37 | 0.51 | -0.20 | 0.02 | 1.147 | 1.311 | 124.93 | 27.3 |
| 9.5 | -0.17 | -0.11 | -0.62 | -1.15 | 0.33 | 0.19 | 2.49 | 2.83 | 3.22 | 0.35 | -0.20 | 0.03 | 1.132 | 1.258 | 121.13 | 26.7 |
| 9.6 | 0.13 | 0.10 | -0.60 | -1.27 | 0.38 | 0.18 | 2.40 | 2.81 | 3.01 | 0.15 | -0.14 | 0.09 | 1.144 | 1.196 | 116.41 | 26.0 |
| 9.7 | 0.57 | 0.38 | -0.50 | -1.44 | 0.43 | 0.09 | 2.64 | 2.99 | 2.87 | -0.23 | -0.02 | 0.07 | 1.222 | 1.160 | 114.03 | 25.9 |
| 9.8 | 0.36 | 0.21 | -0.44 | -1.10 | 0.32 | 0.18 | 3.51 | 3.69 | 2.89 | -1.02 | 0.14 | -0.05 | 1.305 | 1.288 | 127.96 | 27.9 |
| 9.9 | -0.71 | -0.78 | -0.49 | -0.11 | 0.17 | 0.31 | 3.44 | 3.66 | 2.84 | -0.95 | 0.05 | 0.13 | 1.164 | 1.421 | 142.61 | 31.1 |
| 10.0 | -0.98 | -1.09 | -0.50 | 0.10 | 0.27 | 0.16 | 2.59 | 2.86 | 2.78 | -0.29 | -0.02 | 0.24 | 1.005 | 1.365 | 138.36 | 31.9 |
| 10.1 | -0.64 | -0.80 | -0.56 | -0.13 | 0.31 | 0.09 | 2.18 | 2.47 | 2.81 | -0.05 | 0.10 | 0.20 | 0.977 | 1.273 | 130.31 | 29.7 |
| 10.2 | -0.46 | -0.71 | -0.77 | -0.22 | 0.21 | 0.08 | 2.16 | 2.43 | 2.72 | -0.03 | 0.21 | 0.19 | 0.969 | 1.259 | 130.12 | 29.3 |
| 10.3 | -0.42 | -0.77 | -0.85 | -0.28 | 0.08 | 0.06 | 2.13 | 2.31 | 2.49 | -0.02 | 0.17 | 0.20 | 0.930 | 1.242 | 129.68 | 29.6 |
| 10.4 | -0.43 | -0.82 | -0.88 | -0.32 | 0.05 | 0.03 | 2.10 | 2.09 | 2.32 | -0.05 | 0.11 | 0.20 | 0.887 | 1.222 | 128.85 | 30.1 |
| 10.5 | -0.51 | -0.73 | -0.88 | -0.33 | 0.06 | -0.01 | 1.99 | 1.83 | 2.11 | -0.09 | 0.08 | 0.20 | 0.836 | 1.184 | 126.01 | 30.4 |
| 10.6 | -0.51 | -0.57 | -0.82 | -0.32 | 0.07 | -0.02 | 1.80 | 1.70 | 1.94 | -0.13 | 0.07 | 0.17 | 0.803 | 1.129 | 121.27 | 29.5 |
| 10.7 | -0.41 | -0.45 | -0.74 | -0.29 | 0.06 | -0.01 | 1.68 | 1.65 | 1.81 | -0.14 | 0.10 | 0.19 | 0.793 | 1.079 | 117.06 | 28.2 |
| 10.8 | -0.38 | -0.41 | -0.69 | -0.28 | 0.00 | -0.06 | 1.61 | 1.60 | 1.69 | -0.17 | 0.09 | 0.20 | 0.779 | 1.049 | 114.78 | 27.6 |
| 10.9 | -0.34 | -0.34 | -0.62 | -0.24 | -0.03 | -0.09 | 1.50 | 1.51 | 1.57 | -0.20 | 0.05 | 0.18 | 0.759 | 1.005 | 111.05 | 26.7 |
| 11.0 | -0.28 | -0.26 | -0.52 | -0.17 | 0.00 | -0.12 | 1.39 | 1.47 | 1.48 | -0.23 | 0.00 | 0.17 | 0.754 | 0.960 | 107.07 | 25.1 |
| 11.1 | -0.19 | -0.23 | -0.43 | -0.09 | 0.02 | -0.15 | 1.31 | 1.44 | 1.43 | -0.19 | 0.04 | 0.15 | 0.754 | 0.923 | 103.88 | 23.4 |
| 11.2 | -0.12 | -0.21 | -0.37 | -0.08 | -0.04 | -0.21 | 1.26 | 1.39 | 1.40 | -0.13 | 0.03 | 0.13 | 0.754 | 0.896 | 101.66 | 22.2 |
| 11.3 | -0.05 | -0.20 | -0.35 | -0.08 | -0.04 | -0.25 | 1.20 | 1.28 | 1.37 | -0.12 | -0.04 | 0.03 | 0.742 | 0.865 | 99.11 | 21.7 |
| 11.4 | 0.03 | -0.08 | -0.35 | -0.05 | 0.01 | -0.19 | 1.16 | 1.20 | 1.30 | -0.10 | -0.07 | -0.08 | 0.739 | 0.826 | 95.40 | 20.5 |
| 11.5 | 0.10 | -0.02 | -0.33 | -0.05 | 0.02 | -0.08 | 1.13 | 1.20 | 1.18 | -0.07 | -0.05 | -0.10 | 0.739 | 0.793 | 92.42 | 19.4 |
| 11.6 | 0.16 | 0.00 | -0.23 | -0.03 | 0.02 | -0.05 | 1.12 | 1.14 | 1.05 | -0.04 | -0.07 | -0.04 | 0.734 | 0.752 | 88.37 | 18.2 |
| 11.7 | 0.22 | 0.09 | -0.11 | -0.04 | 0.05 | -0.05 | 1.10 | 1.05 | 0.99 | 0.01 | -0.08 | -0.03 | 0.747 | 0.701 | 83.18 | 16.0 |
| 11.8 | 0.29 | 0.21 | 0.01 | -0.08 | 0.08 | -0.05 | 1.10 | 1.02 | 0.96 | 0.03 | -0.06 | -0.04 | 0.778 | 0.659 | 78.81 | 13.8 |
| 11.9 | 0.32 | 0.32 | 0.12 | -0.12 | 0.08 | -0.02 | 1.13 | 1.07 | 0.96 | 0.02 | -0.05 | -0.04 | 0.817 | 0.645 | 77.75 | 12.4 |
| 12.0 | 0.32 | 0.34 | 0.20 | -0.14 | 0.09 | 0.00 | 1.12 | 1.12 | 0.99 | -0.01 | -0.03 | -0.02 | 0.837 | 0.644 | 78.32 | 11.9 |
| 12.1 | 0.32 | 0.35 | 0.23 | -0.13 | 0.09 | 0.00 | 1.08 | 1.12 | 1.01 | -0.02 | -0.03 | 0.02 | 0.839 | 0.637 | 78.10 | 11.6 |
| 12.2 | 0.39 | 0.39 | 0.27 | -0.14 | 0.11 | -0.04 | 1.02 | 1.10 | 0.99 | -0.03 | -0.02 | 0.03 | 0.849 | 0.610 | 75.41 | 10.7 |
| 12.3 | 0.47 | 0.45 | 0.33 | -0.13 | 0.11 | -0.05 | 1.02 | 1.13 | 0.99 | -0.05 | 0.01 | 0.00 | 0.877 | 0.597 | 74.40 | 9.9 |
| 12.4 | 0.51 | 0.44 | 0.37 | -0.13 | 0.09 | -0.04 | 1.04 | 1.16 | 0.98 | -0.05 | 0.04 | -0.01 | 0.892 | 0.596 | 74.84 | 9.6 |
| 12.5 | 0.56 | 0.43 | 0.43 | -0.12 | 0.06 | -0.03 | 1.07 | 1.17 | 0.98 | -0.08 | 0.03 | -0.02 | 0.908 | 0.592 | 74.95 | 9.1 |
| 12.6 | 0.55 | 0.40 | 0.50 | -0.08 | 0.06 | -0.02 | 1.12 | 1.13 | 0.99 | -0.09 | 0.03 | 0.00 | 0.914 | 0.591 | 75.54 | 9.0 |
| 12.7 | 0.53 | 0.44 | 0.57 | -0.05 | 0.06 | -0.03 | 1.10 | 1.10 | 1.04 | -0.07 | 0.03 | -0.01 | 0.924 | 0.584 | 75.19 | 8.6 |
| 12.8 | 0.56 | 0.45 | 0.60 | -0.06 | 0.05 | -0.01 | 1.06 | 1.08 | 1.09 | -0.05 | 0.05 | -0.03 | 0.933 | 0.578 | 74.95 | 8.4 |
| 12.9 | 0.61 | 0.51 | 0.63 | -0.06 | 0.02 | 0.01 | 1.06 | 1.05 | 1.16 | -0.05 | 0.04 | 0.00 | 0.953 | 0.571 | 74.69 | 8.0 |
| 13.0 | 0.65 | 0.54 | 0.60 | -0.05 | 0.03 | 0.01 | 1.09 | 1.06 | 1.25 | -0.07 | 0.03 | 0.01 | 0.969 | 0.584 | 76.98 | 8.2 |
| 13.1 | 0.65 | 0.58 | 0.52 | -0.02 | 0.02 | 0.00 | 1.13 | 1.07 | 1.25 | -0.07 | 0.04 | 0.04 | 0.968 | 0.594 | 78.83 | 8.4 |
| 13.2 | 0.62 | 0.60 | 0.51 | 0.00 | 0.00 | -0.03 | 1.14 | 1.08 | 1.23 | -0.04 | 0.04 | 0.05 | 0.967 | 0.596 | 79.78 | 8.4 |
| 13.3 | 0.61 | 0.63 | 0.49 | 0.01 | -0.01 | -0.05 | 1.11 | 1.11 | 1.23 | -0.03 | 0.03 | 0.04 | 0.966 | 0.597 | 80.42 | 8.5 |
| 13.4 | 0.64 | 0.62 | 0.48 | 0.02 | -0.02 | -0.08 | 1.10 | 1.14 | 1.21 | 0.00 | 0.01 | 0.02 | 0.968 | 0.594 | 80.66 | 8.4 |
| 13.5 | 0.68 | 0.61 | 0.49 | 0.02 | -0.02 | -0.08 | 1.12 | 1.15 | 1.21 | 0.03 | 0.00 | -0.01 | 0.973 | 0.596 | 81.53 | 8.5 |
| 13.6 | 0.66 | 0.60 | 0.48 | 0.00 | -0.02 | -0.07 | 1.16 | 1.15 | 1.22 | 0.05 | 0.00 | -0.02 | 0.973 | 0.605 | 83.37 | 8.7 |
| 14.0 | 0.62 | 0.59 | 0.46 | -0.08 | 0.00 | -0.01 | 1.13 | 1.13 | 1.16 | 0.07 | -0.04 | -0.05 | 0.956 | 0.596 | 84.61 | 8.6 |
| 14.5 | 0.54 | 0.55 | 0.38 | -0.13 | 0.02 | 0.05 | 1.08 | 1.13 | 1.05 | 0.06 | -0.08 | -0.02 | 0.917 | 0.593 | 87.09 | 9.0 |
| 15.0 | 0.55 | 0.48 | 0.40 | -0.09 | 0.10 | -0.02 | 0.94 | 0.96 | 0.88 | -0.03 | -0.07 | 0.04 | 0.870 | 0.533 | 80.98 | 8.1 |
| 15.5 | 0.58 | 0.57 | 0.56 | -0.06 | 0.09 | -0.02 | 0.85 | 0.87 | 0.76 | -0.01 | -0.01 | -0.02 | 0.888 | 0.466 | 73.27 | 6.2 |
| 16.0 | 0.75 | 0.69 | 0.71 | -0.09 | 0.08 | -0.01 | 0.76 | 0.81 | 0.73 | 0.00 | 0.01 | -0.01 | 0.940 | 0.409 | 66.31 | 4.4 |
| 16.5 | 0.88 | 0.83 | 0.83 | -0.05 | 0.05 | 0.01 | 0.80 | 0.77 | 0.75 | -0.04 | 0.05 | 0.01 | 0.997 | 0.387 | 64.66 | 3.6 |
| 17.0 | 0.92 | 0.92 | 0.88 | -0.01 | 0.01 | -0.01 | 0.85 | 0.85 | 0.82 | -0.01 | 0.04 | 0.00 | 1.035 | 0.407 | 70.21 | 3.9 |
| 17.5 | 0.96 | 0.92 | 0.87 | -0.07 | 0.05 | -0.01 | 0.93 | 0.94 | 0.96 | 0.03 | 0.01 | 0.00 | 1.056 | 0.446 | 79.03 | 4.6 |
| 18.0 | 0.90 | 0.91 | 0.85 | -0.06 | 0.01 | 0.00 | 0.89 | 0.98 | 0.99 | -0.01 | 0.06 | 0.03 | 1.046 | 0.455 | 83.05 | 4.8 |
| 18.5 | 0.93 | 0.86 | 0.84 | -0.08 | 0.00 | -0.02 | 0.95 | 0.97 | 0.93 | -0.02 | 0.01 | 0.01 | 1.042 | 0.457 | 85.62 | 4.8 |
| 19.0 | 0.99 | 0.98 | 0.92 | -0.05 | -0.04 | -0.02 | 0.98 | 0.99 | 0.96 | -0.02 | -0.02 | -0.01 | 1.081 | 0.453 | 87.14 | 4.7 |
| 19.5 | 0.80 | 0.80 | 0.74 | -0.06 | 0.03 | -0.01 | 1.11 | 1.17 | 1.06 | -0.01 | -0.03 | -0.01 | 1.034 | 0.538 | 106.37 | 6.6 |
| 20.0 | 0.83 | 0.74 | 0.75 | -0.08 | 0.04 | 0.01 | 0.97 | 0.96 | 0.93 | -0.01 | 0.01 | 0.01 | 1.001 | 0.476 | 96.42 | 5.4 |
| 20.5 | 1.00 | 0.90 | 0.86 | -0.07 | 0.00 | -0.02 | 1.05 | 1.05 | 1.02 | -0.04 | 0.01 | -0.01 | 1.074 | 0.484 | 100.51 | 5.3 |
| 21.0 | 0.99 | 0.97 | 0.94 | -0.19 | 0.08 | 0.04 | 1.10 | 1.09 | 1.04 | -0.13 | 0.01 | -0.01 | 1.099 | 0.489 | 104.06 | 5.5 |
| 21.5 | 0.82 | 0.74 | 0.81 | 0.05 | -0.02 | 0.00 | 1.25 | 1.23 | 1.06 | -0.13 | 0.03 | -0.05 | 1.052 | 0.562 | 122.38 | 7.0 |
| 22.0 | 0.92 | 0.77 | 1.36 | -0.15 | 0.11 | 0.15 | 1.35 | 1.18 | 1.50 | 0.03 | 0.07 | 0.08 | 1.161 | 0.579 | 129.01 | 7.6 |
| 22.5 | 0.81 | 0.45 | 0.59 | -0.01 | 0.26 | -0.12 | 1.29 | 1.57 | 1.26 | -0.13 | 0.10 | 0.26 | 1.029 | 0.667 | 152.11 | 10.1 |
| 23.0 | 0.66 | 0.40 | 0.93 | 0.40 | 0.14 | -0.19 | 1.47 | 1.18 | 1.24 | -0.14 | 0.18 | -0.02 | 1.030 | 0.629 | 146.68 | 9.9 |
| 23.5 | 0.46 | 0.58 | 0.13 | 0.09 | -0.18 | 0.17 | 2.02 | 1.60 | 2.00 | 0.16 | 0.10 | -0.20 | 1.074 | 0.873 | 207.94 | 15.3 |

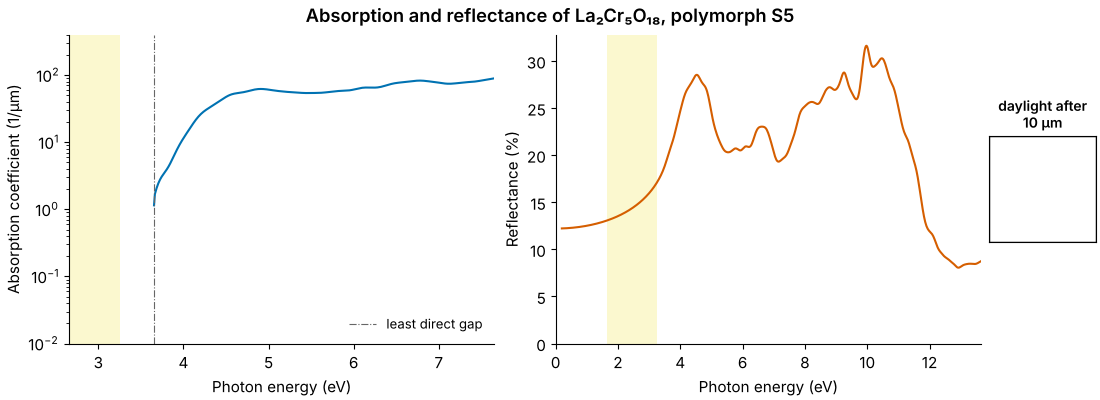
The absorption coefficient of the mean permittivity (left), and the reflectance face on as a mean over polarisations, smoothed by 0.05 eV (middle), moved up by 1.13 eV to HSE06's gap. Yellow marks the visible range. The square is the colour of daylight after 10 µm of the crystal, with no loss to reflection.

Daylight that has passed 10 µm of the crystal has the CIELAB coordinates L* 100, a* 0, b* 0, which is colourless. With no shift it has L* 98, a* -24, b* 116, which is yellow. Daylight and the eye are the CIE's standards, D65 and the observer of 1931. Excitons, which are left out, absorb below the gap, and so could colour it.

These are the most prominent peaks of the mean ε₂ between bands below 14 eV, after smoothing by 0.1 eV. The shares are those of the transitions within 0.25 eV of each, by the shells on which they start and end.

| Energy (eV) | ε₂ | Largest shares |
| --- | --- | --- |
| 4.68 | 6.05 | O p → Cr d 64% and O p → O p 27% |
| 6.56 | 4.66 | O p → Cr d 52% and O p → O p 24% |
| 7.90 | 4.81 | O p → Cr d 42%, O p → O p 20% and O p → La f 12% |

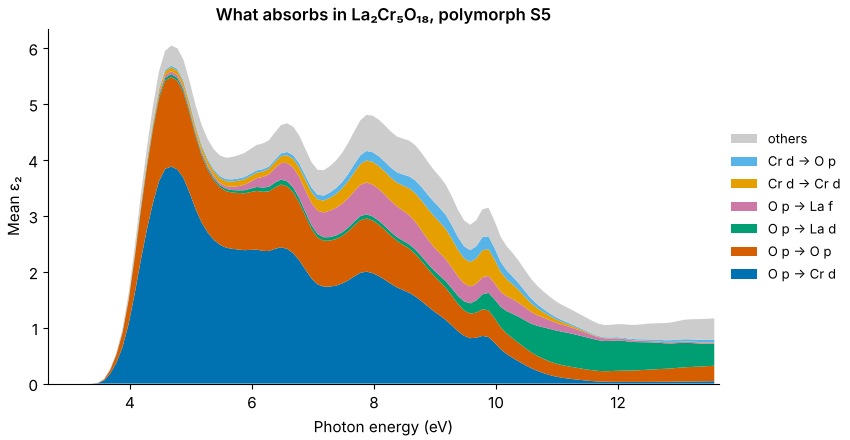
The mean ε₂, moved up by 1.13 eV to HSE06's gap, smoothed by 0.1 eV and split by the shells on which its transitions start and end. The shares are those at the coarser mesh's points, by the states' weights in the atoms' spheres.

#### Energy loss and films

A fast electron loses energy in proportion to −Im(1/ε), which peaks at a plasmon, where ε₁ passes through zero. A peak at which ε₁ stays far from zero comes from transitions between bands, and the main plasmon can lie above the range shown. Local fields, which are left out, move such peaks, and transitions above 30 eV count here only by their static part.

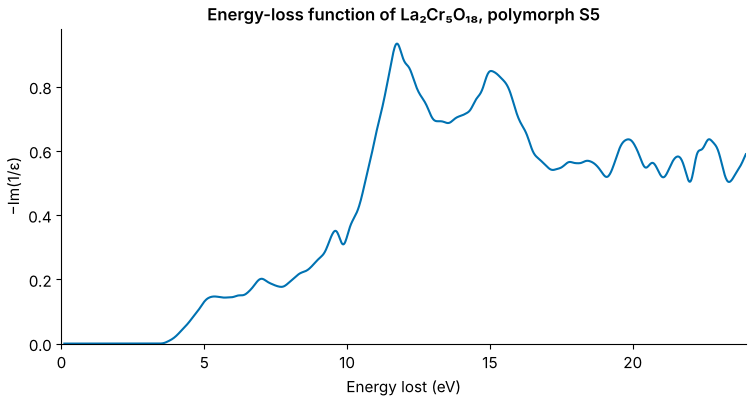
The loss function of the mean permittivity, as fast electrons would see it at small angles, moved up by 1.13 eV to HSE06's gap, smoothed by 0.1 eV.

| Peak (eV) | −Im(1/ε) | ε₁ there | ε₂ there |
| --- | --- | --- | --- |
| 11.74 | 0.93 | 0.11 | 1.03 |
| 15.04 | 0.85 | 0.49 | 0.92 |
| 19.84 | 0.64 | 0.75 | 1.00 |
| 22.68 | 0.64 | 0.59 | 1.26 |

A free-standing film of thickness d passes the share |(1 − r²) e^(iδ) / (1 − r² e^(2iδ))|² of the light, with r = (√ε − 1)/(√ε + 1) and δ = 2π √ε d/λ. The table gives it in %, for the mean permittivity.

| Wavelength (nm) | 50 nm | 200 nm | 1000 nm |
| --- | --- | --- | --- |
| 193 | 2.0 | 0.0 | 0.0 |
| 248 | 3.6 | 0.0 | 0.0 |
| 355 | 58.7 | 80.8 | 64.5 |
| 405 | 53.6 | 60.3 | 54.4 |
| 486 | 55.9 | 84.5 | 77.3 |
| 589 | 61.8 | 57.7 | 60.6 |
| 656 | 65.6 | 66.9 | 59.4 |
| 1064 | 81.7 | 80.1 | 98.5 |
| 1550 | 90.2 | 61.1 | 69.7 |
| 2500 | 95.9 | 67.6 | 67.4 |

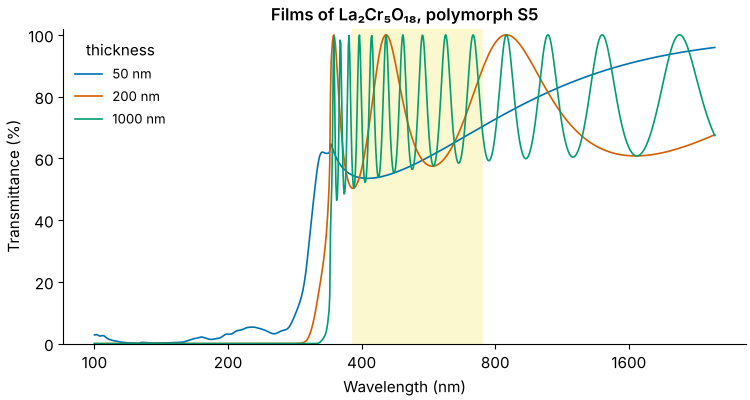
The transmittance of free-standing films of fine grains, with their interference fringes, moved up by 1.13 eV to HSE06's gap. Yellow marks the visible range.

#### Refractive index

Under the gap the principal indices are the roots of the tensor's eigenvalues, and the birefringence is the greatest less the least. The lattice's part, which lowers the index in the infrared, is left out.

| Wavelength (nm) | Least | Middle | Greatest | Mean | Birefringence |
| --- | --- | --- | --- | --- | --- |
| 355 | 2.471 | 2.487 | 2.625 | 2.528 | 0.154 |
| 405 | 2.292 | 2.334 | 2.418 | 2.348 | 0.126 |
| 486 | 2.180 | 2.232 | 2.298 | 2.237 | 0.118 |
| 589 | 2.119 | 2.175 | 2.232 | 2.175 | 0.114 |
| 656 | 2.097 | 2.153 | 2.209 | 2.153 | 0.112 |
| 1064 | 2.047 | 2.105 | 2.155 | 2.102 | 0.108 |
| 1550 | 2.032 | 2.090 | 2.139 | 2.087 | 0.107 |
| 2500 | 2.024 | 2.083 | 2.131 | 2.079 | 0.106 |
| 5000 | 2.021 | 2.079 | 2.127 | 2.076 | 0.106 |

The Abbe number is (n₅₈₉ − 1)/(n₄₈₆ − n₆₅₆) = 1.1753/0.08370 = 14. Infrared phonons and excitons, which are missing, would both lower it.

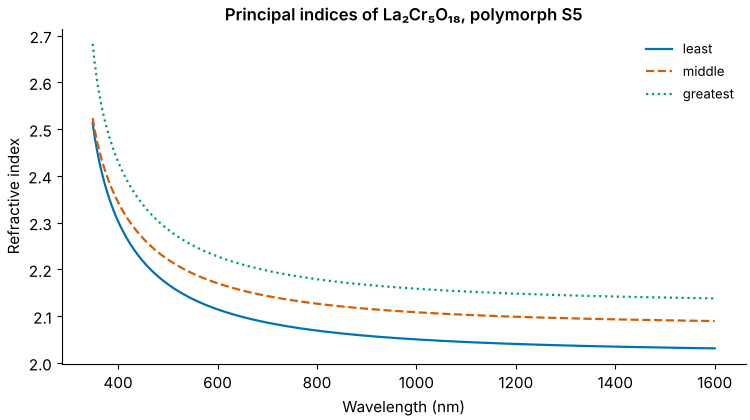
The three principal refractive indices where the crystal doesn't absorb by direct transitions, moved up by 1.13 eV to HSE06's gap. The lattice's part is left out.

Up to 2.74 eV the mean permittivity fits Sellmeier's form n² = 2.3123 + 1.9937 λ²/(λ² − 0.06137), with λ in µm, and misses by 4.9e-04 as a root mean square. From it come the group index, n − λ dn/dλ, and the dispersion of the group velocity, λ³/(2πc²) d²n/dλ². The lattice's part, which turns the dispersion negative in the infrared, is left out.

| Wavelength (nm) | Index | Group index | Dispersion (fs²/mm) |
| --- | --- | --- | --- |
| 486 | 2.237 | 2.660 | 1533 |
| 589 | 2.176 | 2.415 | 936 |
| 656 | 2.154 | 2.333 | 747 |
| 1064 | 2.102 | 2.160 | 347 |
| 1550 | 2.088 | 2.113 | 218 |
| 2500 | 2.080 | 2.089 | 129 |

#### Excitons

The gap is indirect, so this is the exciton between the two band edges, and not the one that light makes directly. The band structure's run gave the edges' curvatures along x, y and z, as inverse masses in units of the free electron's: 0.031, 0.042, 0.052 for holes and -0.010, 0.210, 0.084 for electrons. Their means are 0.042 and 0.095, so the reduced mass is μ = 1/(0.042 + 0.095) = 7.335. With the electronic permittivity ε = 4.31, the hydrogen model binds an exciton by 13.606 eV × μ/ε² = 5384 meV, at a radius of 0.529 Å × ε/μ = 0.3 Å. That radius is under 8 Å, the least at which the model is trusted here, so the number only says that the exciton is tightly bound.

#### As a solar absorber

A film of thickness d with a mirror behind it absorbs the share 1 − exp(−2αd) of each energy in the standard spectrum AM1.5G (ASTM G173, 1000 W/m²), which gives its short-circuit current J. Its dark current is taken as the emission of a perfect absorber with its gap of 3.6473 eV, without spin–orbit coupling, at 300 K: J₀ = 2πq (kT)³ (x² + 2x + 2) exp(−x)/(h³c²) = 2.95e-55 mA/cm², with q the electron's charge and x the gap over kT. So a weak edge lowers the current, and isn't allowed to raise the open-circuit voltage, V = kT ln(J/J₀ + 1)/q. The efficiency is the greatest power on the diode's curve, J × V × the fill factor, over the sunlight's. All the sunlight above the gap would give 0.2 mA/cm² and 0.7%, which is Shockley and Queisser's limit. Defects, reflection and transport are left out.

| Thickness (nm) | J (mA/cm²) | Share of the light above the gap (%) | V (V) | Fill factor | Efficiency (%) |
| --- | --- | --- | --- | --- | --- |
| 50 | 0.07 | 30 | 3.178 | 0.953 | 0.2 |
| 100 | 0.12 | 50 | 3.191 | 0.953 | 0.4 |
| 200 | 0.17 | 71 | 3.200 | 0.953 | 0.5 |
| 500 | 0.22 | 91 | 3.206 | 0.953 | 0.7 |
| 1000 | 0.23 | 96 | 3.208 | 0.953 | 0.7 |
| 2000 | 0.23 | 97 | 3.208 | 0.953 | 0.7 |
| 5000 | 0.23 | 97 | 3.208 | 0.953 | 0.7 |

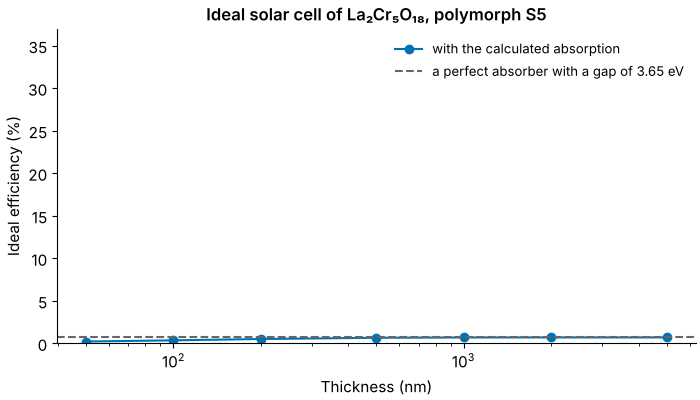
An ideal solar cell's efficiency against the film's thickness, with two passes of the light and a perfect absorber's dark current.

#### Error bars

Each value was found again from the coarser mesh's spectrum, and with the gap raised by its own error bar. Its error bar is the root of the sum of the two changes' squares. That covers the sampling of the Brillouin zone alone. The last column has each value with r²SCAN+rVV10's own gap, and so shows how much it hangs on the functional. Neither covers excitons, local fields or the lattice's motion.

|  | Finer mesh | Coarser mesh | Gap raised by its error bar | ± | With no shift |
| --- | --- | --- | --- | --- | --- |
| Mean electronic permittivity after the shift | 4.305 | 4.305 | 4.296 | 0.010 | 4.974 |
| Least principal permittivity | 4.079 | 4.079 | 4.070 | 0.009 | 4.709 |
| Greatest principal permittivity | 4.518 | 4.518 | 4.508 | 0.011 | 5.238 |
| Mean index at 589 nm | 2.1753 | 2.1753 | 2.1718 | 0.0036 | 2.4660 |
| Birefringence at 589 nm without local fields | 0.1135 | 0.1135 | 0.1132 | 0.0003 | 0.1372 |
| Abbe number | 14.0 | 14.0 | 14.2 | 0.2 | – |
| Energy at which absorption first reaches 1 per µm (eV) | 3.654 | 3.654 | 3.675 | 0.021 | 2.537 |
| Absorption 0.5 eV above the least direct gap (1/µm) | 22.31 | 22.46 | 22.43 | 0.19 | 16.05 |
| Absorption 1 eV above the least direct gap (1/µm) | 54.34 | 54.16 | 54.59 | 0.30 | 40.62 |
| Ideal solar efficiency of a 500 nm film (%) | 0.66 | 0.66 | 0.60 | 0.06 | 11.31 |
| Ideal solar efficiency of a 2 µm film (%) | 0.70 | 0.70 | 0.64 | 0.06 | 11.95 |
| Solar limit of a perfect absorber with the same gap (%) | 0.73 | 0.73 | 0.66 | 0.07 | 12.17 |
| Reflectance at 589 nm (%) | 13.70 | 13.70 | 13.65 | 0.05 | 17.89 |

The error bar of HSE06's gaps is the 0.0205 eV between its two meshes, and covers the mesh alone.

#### Limits

The shift rests on HSE06. Another hybrid can give another gap, which the error bars don't cover.

The exciton's radius is too small for the hydrogen model, so its binding is only a rough size.

Local fields differ between the axes, so they can change the birefringence by far more than its error bar here. A self-consistent response to a field includes them, and this spectrum doesn't.

Gaussians at a few k-points give the absorption just above the edge as separate bumps, and what they spill under the least direct gap is cut from ε₂ but kept in ε₁. So the onset and any thin film's efficiency are rough.



Further known sources of error: the limited number of empty bands.

## Carrier masses of La2Cr5O18 (S5)

The bands are VASP's, in r²SCAN, with a Hubbard U where the polymorph has one.

The values are those of state S5, which stands for the polymorph.

### The bands

The cell, in Å, is the one relaxed in r²SCAN+rVV10, with 50 atoms. Tensors below are in its Cartesian frame, directions in square brackets are the nearest short multiples of its vectors, within 8°, and k-points are fractions of its reciprocal vectors.

```
    8.9363     0.0004     0.0304
    0.6183     8.9570    -0.0173
    3.7874     3.0169     9.4196
```

The density was found in r²SCAN without spin–orbit coupling, in VASP, with plane waves to 500 eV on a 3×3×3 mesh. rVV10, which serves the forces, is left out.

VASP printed these iterations, with the energy, its change and the residuals:

```
       N       E                     dE             d eps       ncg     rms          rms(c)
DAV:   1    -0.618749796798E+03   -0.61875E+03   -0.17060E+01 12392   0.518E+01    0.178E+01
DAV:   2    -0.624458662407E+03   -0.57089E+01   -0.24702E+01 10706   0.109E+02    0.233E+01
DAV:   3    -0.614923718078E+03    0.95349E+01   -0.46388E+00  9692   0.626E+01    0.510E+00
DAV:   4    -0.614995904369E+03   -0.72186E-01   -0.34382E+00 13320   0.205E+01    0.323E+00
DAV:   5    -0.615004608136E+03   -0.87038E-02   -0.95641E-01 13472   0.928E+00    0.316E+00
DAV:   6    -0.615044078934E+03   -0.39471E-01   -0.29238E-01 13680   0.432E+00    0.354E+00
DAV:   7    -0.615004987316E+03    0.39092E-01   -0.13094E-01 13615   0.374E+00    0.302E+00
DAV:   8    -0.614960554964E+03    0.44432E-01   -0.12621E-01 11112   0.430E+00    0.222E+00
DAV:   9    -0.614957669471E+03    0.28855E-02   -0.12055E-01 13626   0.348E+00    0.192E+00
DAV:  10    -0.614955411092E+03    0.22584E-02   -0.29597E-02 13560   0.168E+00    0.165E+00
DAV:  11    -0.614953746150E+03    0.16649E-02   -0.94774E-03 12547   0.743E-01    0.146E+00
DAV:  12    -0.614951372599E+03    0.23736E-02   -0.44517E-03 12056   0.573E-01    0.128E+00
DAV:  13    -0.614945603071E+03    0.57695E-02   -0.81770E-03 12392   0.675E-01    0.844E-01
DAV:  14    -0.614943980745E+03    0.16223E-02   -0.11556E-02 12728   0.844E-01    0.479E-01
DAV:  15    -0.614944317069E+03   -0.33632E-03   -0.45888E-03 12048   0.633E-01    0.432E-01
DAV:  16    -0.614944458417E+03   -0.14135E-03   -0.11946E-03  8024   0.311E-01    0.378E-01
DAV:  17    -0.614944450627E+03    0.77900E-05   -0.55559E-04  7336   0.244E-01    0.331E-01
DAV:  18    -0.614944098256E+03    0.35237E-03   -0.10489E-03  7736   0.307E-01    0.146E-01
DAV:  19    -0.614944145077E+03   -0.46821E-04   -0.13806E-03  9672   0.290E-01    0.915E-02
DAV:  20    -0.614944150660E+03   -0.55834E-05   -0.20193E-04  5736   0.232E-01    0.830E-02
DAV:  21    -0.614944148313E+03    0.23469E-05   -0.85413E-05  5240   0.176E-01
   1 F= -.61494415E+03 E0= -.61494415E+03  d E =-.483786E-13
```

Transport needs the bands' slopes within a few kT of each edge, which a uniform mesh smooths over where a valley is narrow. So the levels were found on a 6×6×6 mesh. No band bends sharply enough near an edge to need a finer spacing there. The mesh has 112 distinct k-points. 28 valence and 21 conduction bands come within 1.2 eV of the edges, and BoltzTraP2 fitted each by a Fourier series that reaches 104 Å in real space. The density, the levels and the fit took 17842 s on 16 CPUs (AMD EPYC).

These are the levels in eV that VASP returned at those k-points, beginning with the nearest to either edge. V1 is the highest valence level and C1 the lowest conduction level.

| k | V3 | V2 | V1 | C1 | C2 | C3 |
| --- | --- | --- | --- | --- | --- | --- |
| (0, 0.5, 0) | 0.8174 | 0.8640 | 0.9405 | 3.4928 | 3.5702 | 3.6351 |
| (0.167, 0.5, 0) | 0.8198 | 0.8736 | 0.9384 | 3.4859 | 3.5735 | 3.6364 |
| (0.167, 0.333, 0) | 0.8293 | 0.8768 | 0.9383 | 3.4833 | 3.5530 | 3.6115 |
| (0.167, −0.333, −0.167) | 0.8448 | 0.8799 | 0.9383 | 3.5016 | 3.5618 | 3.6040 |
| (0.5, 0.167, −0.167) | 0.8387 | 0.8938 | 0.9233 | 3.4553 | 3.5178 | 3.5752 |
| (0.167, 0.333, 0.167) | 0.8385 | 0.8734 | 0.9378 | 3.5014 | 3.5527 | 3.6031 |
| (0.167, −0.333, −0.333) | 0.8469 | 0.8931 | 0.9378 | 3.5238 | 3.5637 | 3.6029 |
| (0, 0.333, 0.167) | 0.8479 | 0.8646 | 0.9375 | 3.5035 | 3.5691 | 3.6044 |
| (0.333, 0.333, 0.167) | 0.8342 | 0.8875 | 0.9374 | 3.4943 | 3.5452 | 3.5939 |
| (0, 0.5, 0.167) | 0.8286 | 0.8719 | 0.9373 | 3.5028 | 3.5775 | 3.6290 |
| (0.333, −0.333, −0.167) | 0.8402 | 0.8969 | 0.9371 | 3.4928 | 3.5510 | 3.5957 |
| (0.333, 0.167, −0.333) | 0.8352 | 0.8955 | 0.9188 | 3.4566 | 3.5189 | 3.5912 |
| (0, 0.333, 0) | 0.8327 | 0.8626 | 0.9366 | 3.4873 | 3.5564 | 3.6145 |
| (0.5, 0.167, −0.333) | 0.8353 | 0.8825 | 0.9139 | 3.4570 | 3.5115 | 3.5750 |
| (0.167, −0.167, −0.167) | 0.8537 | 0.8819 | 0.9362 | 3.4944 | 3.5242 | 3.5867 |
| (0.167, 0.5, 0.167) | 0.8241 | 0.8755 | 0.9361 | 3.4984 | 3.5744 | 3.6256 |
| (0.5, 0.333, 0.167) | 0.8364 | 0.8986 | 0.9358 | 3.4880 | 3.5473 | 3.5879 |
| (0, 0, 0.5) | 0.8475 | 0.9028 | 0.9206 | 3.4578 | 3.5104 | 3.6310 |
| (0.333, 0.167, 0.167) | 0.8473 | 0.8784 | 0.9356 | 3.4868 | 3.5096 | 3.5701 |
| (0.167, 0, 0.5) | 0.8437 | 0.8945 | 0.9206 | 3.4579 | 3.5060 | 3.6119 |
| (0, 0.333, 0.333) | 0.8514 | 0.8831 | 0.9355 | 3.5210 | 3.5772 | 3.6001 |
| (0.167, 0.5, −0.167) | 0.8304 | 0.8842 | 0.9355 | 3.4933 | 3.5825 | 3.6271 |
| (0.333, 0.333, 0) | 0.8295 | 0.8952 | 0.9350 | 3.4739 | 3.5543 | 3.6020 |
| (0.333, −0.167, −0.167) | 0.8504 | 0.8985 | 0.9349 | 3.4841 | 3.5186 | 3.5863 |
| (0.333, 0.167, −0.167) | 0.8389 | 0.9050 | 0.9234 | 3.4589 | 3.5213 | 3.5856 |
| (0, 0.167, 0.167) | 0.8513 | 0.8676 | 0.9345 | 3.4872 | 3.5359 | 3.5842 |
| (0.5, 0, 0.333) | 0.8445 | 0.8740 | 0.9226 | 3.4590 | 3.4926 | 3.5661 |
| (0.167, 0.167, 0.167) | 0.8477 | 0.8671 | 0.9344 | 3.4894 | 3.5176 | 3.5814 |
| (0.167, 0.167, 0) | 0.8495 | 0.8724 | 0.9343 | 3.4819 | 3.5187 | 3.5796 |
| (0.333, 0.167, 0) | 0.8454 | 0.8928 | 0.9343 | 3.4716 | 3.5190 | 3.5773 |
| (0, 0.167, 0.333) | 0.8496 | 0.8839 | 0.9342 | 3.4840 | 3.5358 | 3.5973 |
| (0.167, −0.167, −0.333) | 0.8485 | 0.8968 | 0.9342 | 3.4915 | 3.5257 | 3.5921 |
| (0.333, −0.333, −0.333) | 0.8434 | 0.8968 | 0.9342 | 3.5184 | 3.5438 | 3.5876 |
| (0.5, 0.167, 0.167) | 0.8474 | 0.8957 | 0.9342 | 3.4759 | 3.5171 | 3.5732 |
| (0.333, 0.5, 0) | 0.8248 | 0.8911 | 0.9340 | 3.4744 | 3.5804 | 3.6220 |
| (0.5, 0, 0.5) | 0.8399 | 0.8691 | 0.9162 | 3.4595 | 3.4854 | 3.5682 |
| (0.333, 0, −0.333) | 0.8447 | 0.8937 | 0.9240 | 3.4598 | 3.4996 | 3.5802 |
| (0.167, −0.333, 0) | 0.8345 | 0.8686 | 0.9334 | 3.4841 | 3.5552 | 3.6054 |
| (0.333, 0, 0) | 0.8567 | 0.8854 | 0.9332 | 3.4710 | 3.5069 | 3.5708 |
| (0.5, 0, 0.167) | 0.8514 | 0.8884 | 0.9306 | 3.4603 | 3.5039 | 3.5681 |
| (0.333, 0.5, 0.167) | 0.8264 | 0.8862 | 0.9324 | 3.4860 | 3.5788 | 3.6093 |
| (0.333, 0, 0.5) | 0.8395 | 0.8788 | 0.9179 | 3.4613 | 3.4896 | 3.5792 |
| (0.5, 0, 0) | 0.8541 | 0.8980 | 0.9319 | 3.4613 | 3.5090 | 3.5727 |
| (0, 0, 0.333) | 0.8495 | 0.8913 | 0.9240 | 3.4614 | 3.5132 | 3.6075 |
| (0.333, 0.5, −0.167) | 0.8305 | 0.8980 | 0.9317 | 3.4825 | 3.5825 | 3.6152 |
| (0.167, 0.167, −0.333) | 0.8386 | 0.9049 | 0.9189 | 3.4619 | 3.5248 | 3.6164 |
| (0.333, −0.333, 0) | 0.8335 | 0.8892 | 0.9314 | 3.4729 | 3.5561 | 3.5955 |
| (0.167, 0, 0.333) | 0.8444 | 0.8753 | 0.9221 | 3.4621 | 3.5051 | 3.5941 |
| (0.167, 0, 0) | 0.8580 | 0.8660 | 0.9313 | 3.4828 | 3.5049 | 3.5716 |
| (0.333, −0.167, 0) | 0.8477 | 0.8873 | 0.9313 | 3.4746 | 3.5157 | 3.5793 |
| (0, 0.333, −0.167) | 0.8250 | 0.8777 | 0.9312 | 3.4857 | 3.5533 | 3.6267 |
| (0.5, 0.5, 0) | 0.8270 | 0.9006 | 0.9312 | 3.4698 | 3.5808 | 3.6149 |
| (0, 0.167, 0) | 0.8505 | 0.8601 | 0.9310 | 3.4789 | 3.5300 | 3.5841 |
| (0.167, 0.333, 0.333) | 0.8464 | 0.8812 | 0.9310 | 3.5162 | 3.5549 | 3.6072 |
| (0, 0.5, 0.333) | 0.8436 | 0.8900 | 0.9307 | 3.5279 | 3.5898 | 3.6208 |
| (0.167, 0.5, −0.333) | 0.8425 | 0.8959 | 0.9306 | 3.5176 | 3.5865 | 3.6204 |
| (0.167, −0.167, 0) | 0.8534 | 0.8633 | 0.9306 | 3.4838 | 3.5185 | 3.5840 |
| (0.5, 0.167, 0) | 0.8445 | 0.9022 | 0.9306 | 3.4646 | 3.5183 | 3.5775 |
| (0.5, 0.333, 0) | 0.8317 | 0.9027 | 0.9305 | 3.4678 | 3.5543 | 3.5938 |
| (0.167, 0.167, 0.333) | 0.8457 | 0.8733 | 0.9303 | 3.4788 | 3.5257 | 3.5958 |
| (0.5, 0.333, −0.167) | 0.8293 | 0.8996 | 0.9198 | 3.4632 | 3.5589 | 3.5924 |
| (0.167, 0.333, −0.167) | 0.8266 | 0.8923 | 0.9300 | 3.4773 | 3.5580 | 3.6233 |
| (0.167, 0, −0.167) | 0.8551 | 0.8878 | 0.9298 | 3.4757 | 3.5096 | 3.5788 |
| (0.333, 0, 0.167) | 0.8545 | 0.8656 | 0.9298 | 3.4744 | 3.4948 | 3.5631 |
| (0.5, 0.5, 0.167) | 0.8296 | 0.8976 | 0.9297 | 3.4797 | 3.5802 | 3.6050 |
| (0.167, 0, −0.333) | 0.8480 | 0.9019 | 0.9238 | 3.4639 | 3.5084 | 3.5984 |
| (0.333, 0, −0.167) | 0.8525 | 0.8992 | 0.9295 | 3.4651 | 3.5076 | 3.5769 |
| (0.5, 0.333, 0.333) | 0.8405 | 0.8927 | 0.9295 | 3.5116 | 3.5375 | 3.5767 |
| (0, 0, 0) | 0.8464 | 0.8677 | 0.9292 | 3.4745 | 3.5200 | 3.5732 |
| (0.167, 0.5, 0.333) | 0.8369 | 0.8884 | 0.9289 | 3.5264 | 3.5829 | 3.6069 |
| (0.333, 0.333, 0.333) | 0.8399 | 0.8862 | 0.9288 | 3.5189 | 3.5297 | 3.5874 |
| (0, 0.333, 0.5) | 0.8456 | 0.8989 | 0.9286 | 3.5157 | 3.5681 | 3.6141 |
| (0.333, −0.167, −0.333) | 0.8470 | 0.8982 | 0.9286 | 3.4854 | 3.5134 | 3.5821 |
| (0.333, −0.167, 0.167) | 0.8414 | 0.8739 | 0.9219 | 3.4657 | 3.5131 | 3.5725 |
| (0, 0, 0.167) | 0.8510 | 0.8723 | 0.9277 | 3.4695 | 3.5185 | 3.5818 |
| (0.333, 0.5, −0.333) | 0.8392 | 0.8976 | 0.9277 | 3.5085 | 3.5751 | 3.6001 |
| (0.167, −0.333, 0.5) | 0.8401 | 0.9004 | 0.9273 | 3.5229 | 3.5542 | 3.6089 |
| (0.333, 0.167, 0.333) | 0.8441 | 0.8722 | 0.9273 | 3.4883 | 3.5017 | 3.5715 |
| (0.167, 0, 0.167) | 0.8471 | 0.8646 | 0.9272 | 3.4742 | 3.5040 | 3.5759 |
| (0.167, 0.167, 0.5) | 0.8419 | 0.8886 | 0.9257 | 3.4664 | 3.5277 | 3.6166 |
| (0, 0.5, 0.5) | 0.8486 | 0.9007 | 0.9268 | 3.5470 | 3.5881 | 3.6137 |
| (0.333, 0.5, 0.333) | 0.8349 | 0.8887 | 0.9267 | 3.5133 | 3.5764 | 3.5917 |
| (0.167, −0.333, 0.167) | 0.8249 | 0.8746 | 0.9266 | 3.4843 | 3.5493 | 3.6135 |
| (0.333, 0.333, −0.167) | 0.8281 | 0.9052 | 0.9228 | 3.4670 | 3.5603 | 3.6079 |
| (0, 0.167, 0.5) | 0.8438 | 0.8995 | 0.9264 | 3.4743 | 3.5280 | 3.6217 |
| (0.167, 0.167, −0.167) | 0.8421 | 0.8942 | 0.9263 | 3.4683 | 3.5219 | 3.5948 |
| (0.5, 0.167, 0.333) | 0.8456 | 0.8846 | 0.9263 | 3.4805 | 3.5080 | 3.5669 |
| (0.167, 0.5, 0.5) | 0.8451 | 0.8989 | 0.9257 | 3.5441 | 3.5778 | 3.6056 |
| (0.333, 0.167, 0.5) | 0.8387 | 0.8788 | 0.9195 | 3.4679 | 3.5117 | 3.5841 |
| (0.5, 0.5, 0.333) | 0.8371 | 0.8925 | 0.9253 | 3.5061 | 3.5726 | 3.5886 |
| (0, 0.167, −0.333) | 0.8400 | 0.9026 | 0.9158 | 3.4682 | 3.5227 | 3.6261 |
| (0.333, −0.167, 0.333) | 0.8358 | 0.8800 | 0.9104 | 3.4682 | 3.5051 | 3.5794 |
| (0, 0.167, −0.167) | 0.8438 | 0.8766 | 0.9244 | 3.4699 | 3.5240 | 3.5997 |
| (0.167, 0.333, 0.5) | 0.8457 | 0.8949 | 0.9237 | 3.5036 | 3.5640 | 3.6213 |
| (0.333, 0.5, 0.5) | 0.8421 | 0.8933 | 0.9237 | 3.5383 | 3.5574 | 3.5874 |
| (0, 0.333, −0.333) | 0.8342 | 0.8984 | 0.9236 | 3.4979 | 3.5584 | 3.6324 |
| (0.5, 0.167, 0.5) | 0.8396 | 0.8795 | 0.9133 | 3.4704 | 3.5042 | 3.5711 |
| (0.333, 0, 0.333) | 0.8434 | 0.8652 | 0.9210 | 3.4707 | 3.4852 | 3.5680 |
| (0.5, 0.5, 0.5) | 0.8422 | 0.8896 | 0.9227 | 3.5323 | 3.5544 | 3.5793 |
| (0.333, −0.333, 0.167) | 0.8285 | 0.8836 | 0.9217 | 3.4709 | 3.5565 | 3.5943 |
| (0.167, −0.167, 0.167) | 0.8432 | 0.8666 | 0.9215 | 3.4738 | 3.5138 | 3.5883 |
| (0.167, −0.333, 0.333) | 0.8290 | 0.8935 | 0.9202 | 3.5011 | 3.5481 | 3.6235 |
| (0.167, −0.167, 0.333) | 0.8366 | 0.8904 | 0.9125 | 3.4733 | 3.5113 | 3.6058 |
| (0.167, 0.333, −0.333) | 0.8357 | 0.9042 | 0.9200 | 3.4854 | 3.5639 | 3.6301 |
| (0.333, −0.333, 0.5) | 0.8395 | 0.8964 | 0.9200 | 3.5129 | 3.5435 | 3.5898 |
| (0.167, −0.167, 0.5) | 0.8403 | 0.9041 | 0.9189 | 3.4810 | 3.5169 | 3.6077 |
| (0.333, 0.333, 0.5) | 0.8416 | 0.8919 | 0.9171 | 3.4998 | 3.5466 | 3.5929 |
| (0.5, 0.333, −0.333) | 0.8336 | 0.8979 | 0.9078 | 3.4767 | 3.5543 | 3.5877 |
| (0.333, 0.333, −0.333) | 0.8340 | 0.9051 | 0.9120 | 3.4768 | 3.5592 | 3.6059 |
| (0.333, −0.167, 0.5) | 0.8393 | 0.8942 | 0.9119 | 3.4789 | 3.5028 | 3.5835 |
| (0.5, 0.333, 0.5) | 0.8407 | 0.8924 | 0.9144 | 3.5019 | 3.5427 | 3.5773 |
| (0.333, −0.333, 0.333) | 0.8312 | 0.8920 | 0.9121 | 3.4871 | 3.5498 | 3.5978 |

BoltzTraP2 returned 0.9405 eV for the valence band's top and 3.4530 eV for the conduction band's bottom. Their difference is a gap of 2.513 eV, against 2.516 eV in the run that relaxed the cell, which had rVV10 and other settings. A semilocal gap is too narrow, and a hybrid functional widens it by mixing in exact exchange. In separate runs in our DFT code, the dielectric-dependent hybrid of r²SCAN made this state's gap 2.210 eV wider than r²SCAN did, so for transport the two sides were moved that much further apart. That matters only for carriers that heat excites across it, and leaves the masses as they are.

A series can swing between its points, so 40 further k-points beside the edges were calculated and kept out of the fit:

| k | V1 calculated | V1 fitted | C1 calculated | C1 fitted |
| --- | --- | --- | --- | --- |
| (0.005, −0.012, 0.493) | 0.9205 | 0.9206 | 3.4579 | 3.4579 |
| (−0.026, −0.009, −0.481) | 0.9210 | 0.9209 | 3.4578 | 3.4577 |
| (−0.016, 0.032, 0.453) | 0.9223 | 0.9222 | 3.4596 | 3.4595 |
| (−0.068, 0.059, −0.462) | 0.9186 | 0.9189 | 3.4602 | 3.4603 |
| (0.005, 0.322, 0.159) | 0.9374 | 0.9374 | 3.5019 | 3.5019 |
| (−0.026, 0.325, 0.185) | 0.9376 | 0.9376 | 3.5056 | 3.5057 |
| (−0.016, 0.365, 0.12) | 0.9380 | 0.9380 | 3.4989 | 3.4990 |
| (−0.068, 0.392, 0.205) | 0.9376 | 0.9376 | 3.5098 | 3.5099 |
| (0.005, 0.488, −0.007) | 0.9404 | 0.9405 | 3.4927 | 3.4927 |
| (−0.026, 0.491, 0.019) | 0.9403 | 0.9404 | 3.4927 | 3.4927 |
| (−0.016, −0.468, −0.047) | 0.9402 | 0.9403 | 3.4939 | 3.4939 |
| (−0.068, −0.441, 0.038) | 0.9397 | 0.9398 | 3.4899 | 3.4899 |
| (0.171, −0.012, 0.493) | 0.9200 | 0.9200 | 3.4586 | 3.4586 |
| (0.14, −0.009, −0.481) | 0.9205 | 0.9206 | 3.4584 | 3.4584 |
| (0.15, 0.032, 0.453) | 0.9226 | 0.9227 | 3.4574 | 3.4574 |
| (0.099, 0.059, −0.462) | 0.9222 | 0.9216 | 3.4577 | 3.4576 |
| (0.171, 0.322, −0.007) | 0.9378 | 0.9379 | 3.4823 | 3.4823 |
| (0.14, 0.325, 0.019) | 0.9385 | 0.9384 | 3.4856 | 3.4856 |
| (0.15, 0.365, −0.047) | 0.9376 | 0.9378 | 3.4822 | 3.4823 |
| (0.099, 0.392, 0.038) | 0.9398 | 0.9398 | 3.4902 | 3.4902 |
| (0.171, 0.488, −0.007) | 0.9384 | 0.9385 | 3.4853 | 3.4854 |
| (0.14, 0.491, 0.019) | 0.9392 | 0.9392 | 3.4881 | 3.4881 |
| (0.15, −0.468, −0.047) | 0.9379 | 0.9380 | 3.4878 | 3.4877 |
| (0.099, −0.441, 0.038) | 0.9381 | 0.9381 | 3.4898 | 3.4897 |
| (0.171, −0.345, −0.174) | 0.9383 | 0.9384 | 3.5023 | 3.5023 |
| (0.14, −0.342, −0.148) | 0.9378 | 0.9379 | 3.4998 | 3.4999 |
| (0.15, −0.302, −0.214) | 0.9391 | 0.9392 | 3.5081 | 3.5082 |
| (0.099, −0.274, −0.129) | 0.9368 | 0.9368 | 3.4969 | 3.4974 |
| (0.338, 0.155, −0.341) | 0.9191 | 0.9192 | 3.4561 | 3.4561 |
| (0.307, 0.158, −0.315) | 0.9195 | 0.9196 | 3.4564 | 3.4565 |
| (0.317, 0.199, −0.38) | 0.9177 | 0.9169 | 3.4614 | 3.4612 |
| (0.265, 0.226, −0.295) | 0.9163 | 0.9176 | 3.4622 | 3.4624 |
| (−0.495, 0.155, −0.341) | 0.9142 | 0.9142 | 3.4569 | 3.4570 |
| (0.474, 0.158, −0.315) | 0.9163 | 0.9162 | 3.4551 | 3.4549 |
| (0.484, 0.199, −0.38) | 0.9107 | 0.9105 | 3.4623 | 3.4622 |
| (0.432, 0.226, −0.295) | 0.9139 | 0.9137 | 3.4583 | 3.4581 |
| (−0.495, 0.155, −0.174) | 0.9235 | 0.9235 | 3.4551 | 3.4552 |
| (0.474, 0.158, −0.148) | 0.9245 | 0.9245 | 3.4556 | 3.4556 |
| (0.484, 0.199, −0.214) | 0.9191 | 0.9192 | 3.4549 | 3.4548 |
| (0.432, 0.226, −0.129) | 0.9226 | 0.9235 | 3.4579 | 3.4579 |

Over all the bands, weighted by how near each level is to its edge, the root mean square miss is 0.7 meV. The series overshoots the calculated edges by 2 meV at most.

### Valleys and band edges

A valley is a minimum of a band's distance from the gap. Minima with a barrier of under 15 meV between them count as one valley, which is placed at a point of symmetry if it holds one, and its depth is that of its lowest point. These lie within 0.3 eV of their edge. Copies are those that symmetry makes, less any that are joined in that way, and more copies or bands hold more carriers at the same energy.

| Carriers | k | Depth (eV) | Copies | Bands |
| --- | --- | --- | --- | --- |
| holes | (0, 0.5, 0) | 0.000 | 1 | 1 |
| holes | (0, 0, 0.5) | 0.033 | 1 | 1 |
| holes | (0.5, 0, 0.5) | 0.150 | 1 | 1 |
| holes | (0, 0.5, 0) | 0.219 | 1 | 1 |
| holes | (0.5, 0.5, 0.5) | 0.261 | 1 | 1 |
| electrons | (0, 0, 0.5) | 0.000 | 1 | 1 |
| electrons | (0.5, 0, 0.5) | 0.031 | 1 | 1 |
| electrons | (0.5, 0, 0.5) | 0.108 | 1 | 1 |
| electrons | (0.5, 0.5, 0.5) | 0.150 | 1 | 1 |
| electrons | (0, 0.5, 0.5) | 0.201 | 1 | 1 |
| electrons | (0, 0, 0) | 0.204 | 1 | 1 |
| electrons | (0, 0.5, 0.5) | 0.241 | 1 | 1 |
| electrons | (0, 0.5, 0.5) | 0.274 | 1 | 1 |

The highest valence band is 0.03 eV wide among the calculated points, and the lowest conduction band 0.09 eV.

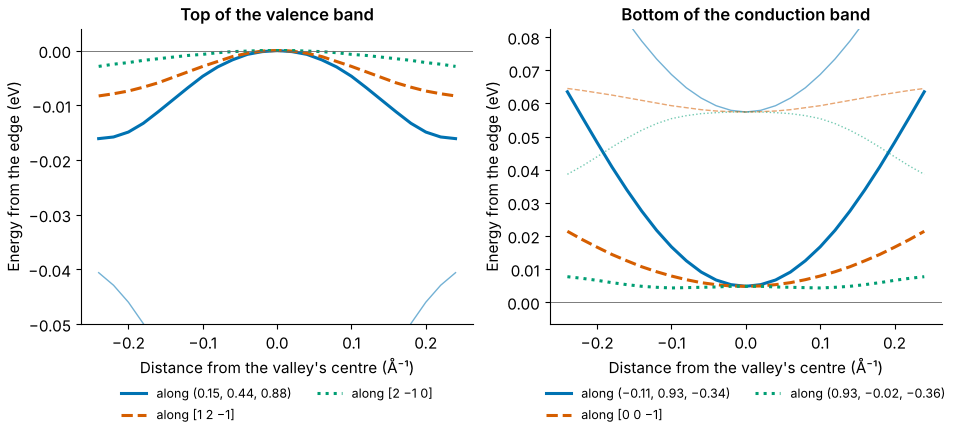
The interpolated bands of La2Cr5O18 (S5) near each edge, in r²SCAN, along the three principal axes of that side's conductivity. Thick lines are the band at the edge, and thin ones any of the next three that come into view. The two panels have their own scales.

The band at the holes' edge, in eV from that edge, through k = (0, 0.5, 0):

| Distance (Å⁻¹) | Along (0.15, 0.44, 0.88) | Along [1 2 −1] | Along [2 −1 0] |
| --- | --- | --- | --- |
| −0.24 | −0.0161 | −0.0083 | −0.0029 |
| −0.22 | −0.0158 | −0.0079 | −0.0025 |
| −0.20 | −0.0149 | −0.0074 | −0.0022 |
| −0.18 | −0.0133 | −0.0067 | −0.0018 |
| −0.16 | −0.0112 | −0.0059 | −0.0015 |
| −0.14 | −0.0090 | −0.0049 | −0.0012 |
| −0.12 | −0.0068 | −0.0039 | −0.0009 |
| −0.10 | −0.0047 | −0.0029 | −0.0007 |
| −0.08 | −0.0030 | −0.0020 | −0.0004 |
| −0.06 | −0.0017 | −0.0011 | −0.0002 |
| −0.04 | −0.0007 | −0.0005 | −0.0001 |
| −0.02 | −0.0002 | −0.0001 | 0.0000 |
| 0.00 | 0.0000 | 0.0000 | 0.0000 |
| 0.02 | −0.0002 | −0.0001 | 0.0000 |
| 0.04 | −0.0007 | −0.0005 | −0.0001 |
| 0.06 | −0.0017 | −0.0011 | −0.0002 |
| 0.08 | −0.0030 | −0.0020 | −0.0004 |
| 0.10 | −0.0047 | −0.0029 | −0.0007 |
| 0.12 | −0.0068 | −0.0039 | −0.0009 |
| 0.14 | −0.0090 | −0.0049 | −0.0012 |
| 0.16 | −0.0112 | −0.0059 | −0.0015 |
| 0.18 | −0.0133 | −0.0067 | −0.0018 |
| 0.20 | −0.0149 | −0.0074 | −0.0022 |
| 0.22 | −0.0158 | −0.0079 | −0.0025 |
| 0.24 | −0.0161 | −0.0083 | −0.0029 |

Its rise is its mean move away from the gap at ±0.04 Å⁻¹, and a parabola has m/mₑ = 3.81 eV Å² × k² over that rise. These masses are the fitted series' at this one point, and the next section's average over all the warm carriers. A rise that is smaller than the fit's miss of 0.7 meV gives only a rough one.

| Along | Rise (meV) | Mass (mₑ) |
| --- | --- | --- |
| (0.15, 0.44, 0.88) | 0.70 | 8.7 |
| [1 2 −1] | 0.50 | 12 |
| [2 −1 0] | 0.10 | flat |

The band at the electrons' edge, in eV from that edge, through k = (0, 0, 0.5):

| Distance (Å⁻¹) | Along (−0.11, 0.93, −0.34) | Along [0 0 −1] | Along (0.93, −0.02, −0.36) |
| --- | --- | --- | --- |
| −0.24 | 0.0635 | 0.0214 | 0.0077 |
| −0.22 | 0.0558 | 0.0189 | 0.0072 |
| −0.20 | 0.0482 | 0.0166 | 0.0066 |
| −0.18 | 0.0408 | 0.0144 | 0.0059 |
| −0.16 | 0.0339 | 0.0125 | 0.0053 |
| −0.14 | 0.0275 | 0.0107 | 0.0048 |
| −0.12 | 0.0217 | 0.0092 | 0.0045 |
| −0.10 | 0.0167 | 0.0079 | 0.0043 |
| −0.08 | 0.0125 | 0.0068 | 0.0044 |
| −0.06 | 0.0091 | 0.0059 | 0.0045 |
| −0.04 | 0.0067 | 0.0053 | 0.0046 |
| −0.02 | 0.0053 | 0.0049 | 0.0048 |
| 0.00 | 0.0048 | 0.0048 | 0.0048 |
| 0.02 | 0.0053 | 0.0049 | 0.0048 |
| 0.04 | 0.0067 | 0.0053 | 0.0046 |
| 0.06 | 0.0091 | 0.0059 | 0.0045 |
| 0.08 | 0.0125 | 0.0068 | 0.0044 |
| 0.10 | 0.0167 | 0.0079 | 0.0043 |
| 0.12 | 0.0217 | 0.0092 | 0.0045 |
| 0.14 | 0.0275 | 0.0107 | 0.0048 |
| 0.16 | 0.0339 | 0.0125 | 0.0053 |
| 0.18 | 0.0408 | 0.0144 | 0.0059 |
| 0.20 | 0.0482 | 0.0166 | 0.0066 |
| 0.22 | 0.0558 | 0.0189 | 0.0072 |
| 0.24 | 0.0635 | 0.0214 | 0.0077 |

Its rises and masses are found in the same way. A rise that is smaller than the fit's miss gives only a rough mass.

| Along | Rise (meV) | Mass (mₑ) |
| --- | --- | --- |
| (−0.11, 0.93, −0.34) | 1.90 | 3.2 |
| [0 0 −1] | 0.50 | 12 |
| (0.93, −0.02, −0.36) | −0.20 | flat |

### Effective masses

The mass that counts for conduction averages over every valley and band that the carriers occupy. With one time τ between collisions, σ = ne²τ/m, so the calculated σ/τ and n give the tensor 1/m without any knowledge of τ.

For holes at 300 K, BoltzTraP2 returned these densities and conductivities, with σ/τ in 10¹⁶ S/(m s):

| Fermi level into the band (eV) | Holes per cm³ | xx | xy | xz | yy | yz | zz |
| --- | --- | --- | --- | --- | --- | --- | --- |
| −0.310 | 1.30×10¹⁶ | 0.0003 | 0.0001 | 0.0001 | 0.0006 | 0.0002 | 0.0009 |
| −0.290 | 2.81×10¹⁶ | 0.0007 | 0.0002 | 0.0002 | 0.0012 | 0.0005 | 0.0020 |
| −0.270 | 6.09×10¹⁶ | 0.0014 | 0.0005 | 0.0003 | 0.0026 | 0.0011 | 0.0043 |
| −0.250 | 1.32×10¹⁷ | 0.0031 | 0.0011 | 0.0007 | 0.0057 | 0.0023 | 0.0093 |
| −0.230 | 2.86×10¹⁷ | 0.0068 | 0.0023 | 0.0016 | 0.0124 | 0.0049 | 0.0202 |
| −0.210 | 6.20×10¹⁷ | 0.0146 | 0.0050 | 0.0035 | 0.0268 | 0.0107 | 0.0439 |
| −0.190 | 1.34×10¹⁸ | 0.0317 | 0.0107 | 0.0076 | 0.0581 | 0.0232 | 0.0951 |
| −0.170 | 2.91×10¹⁸ | 0.0687 | 0.0232 | 0.0164 | 0.1259 | 0.0503 | 0.2059 |
| −0.150 | 6.31×10¹⁸ | 0.1487 | 0.0503 | 0.0353 | 0.2725 | 0.1089 | 0.4458 |
| −0.130 | 1.36×10¹⁹ | 0.3215 | 0.1085 | 0.0759 | 0.5887 | 0.2353 | 0.9634 |
| −0.110 | 2.94×10¹⁹ | 0.6928 | 0.2326 | 0.1613 | 1.2667 | 0.5060 | 2.0749 |
| −0.090 | 6.32×10¹⁹ | 1.4830 | 0.4929 | 0.3350 | 2.7026 | 1.0786 | 4.4360 |

Between those rows, the 1.0×10¹⁷ holes per cm³ of a net doping of 10¹⁷ have this σ/τ, in the same unit:

```
    0.002360     0.000799     0.000564
    0.000799     0.004327     0.001730
    0.000564     0.001730     0.007075
```

Dividing by ne²/mₑ = 0.2818, also in that unit, gives 1/m in 1/mₑ:

```
    0.00837     0.00284     0.00200
    0.00284     0.01535     0.00614
    0.00200     0.00614     0.02511
```

Its principal masses are over 30 along (0.15, 0.44, 0.88), over 30 along [1 2 −1] and over 30 along [2 −1 0]. The conductivity mass of grains side by side is their harmonic mean, 61.4 mₑ, which says only that the band is flat and its carriers are localised. The Fermi level lies 0.257 eV from the edge, inside the gap, where one parabolic band of free electrons would hold 1.20×10¹⁵ per cm³. The density-of-states mass is therefore (1.00×10¹⁷/1.20×10¹⁵)^(2/3) = 19.1 mₑ.

With four different tenths of the k-points left out of the fit, though never the two at the edges, the conductivity mass is 63.08, 62.37, 61.60 and 61.34. Its largest change, 1.6 mₑ, is taken as the error from the sampling.

For electrons at 300 K, BoltzTraP2 returned these densities and conductivities, with σ/τ in 10¹⁶ S/(m s):

| Fermi level into the band (eV) | Electrons per cm³ | xx | xy | xz | yy | yz | zz |
| --- | --- | --- | --- | --- | --- | --- | --- |
| −0.300 | 1.06×10¹⁶ | 0.0008 | −0.0002 | 0.0003 | 0.0029 | −0.0006 | 0.0015 |
| −0.280 | 2.31×10¹⁶ | 0.0017 | −0.0004 | 0.0007 | 0.0063 | −0.0012 | 0.0032 |
| −0.260 | 5.00×10¹⁶ | 0.0036 | −0.0008 | 0.0014 | 0.0137 | −0.0027 | 0.0069 |
| −0.240 | 1.08×10¹⁷ | 0.0079 | −0.0018 | 0.0031 | 0.0298 | −0.0058 | 0.0150 |
| −0.220 | 2.35×10¹⁷ | 0.0170 | −0.0038 | 0.0068 | 0.0645 | −0.0126 | 0.0326 |
| −0.200 | 5.09×10¹⁷ | 0.0369 | −0.0083 | 0.0147 | 0.1398 | −0.0274 | 0.0706 |
| −0.180 | 1.10×10¹⁸ | 0.0801 | −0.0180 | 0.0320 | 0.3029 | −0.0593 | 0.1530 |
| −0.160 | 2.39×10¹⁸ | 0.1734 | −0.0390 | 0.0692 | 0.6561 | −0.1284 | 0.3314 |
| −0.140 | 5.17×10¹⁸ | 0.3752 | −0.0844 | 0.1499 | 1.4203 | −0.2779 | 0.7172 |
| −0.120 | 1.12×10¹⁹ | 0.8104 | −0.1821 | 0.3240 | 3.0697 | −0.6002 | 1.5494 |
| −0.100 | 2.41×10¹⁹ | 1.7428 | −0.3906 | 0.6980 | 6.6128 | −1.2909 | 3.3344 |
| −0.080 | 5.18×10¹⁹ | 3.7144 | −0.8281 | 1.4932 | 14.1451 | −2.7520 | 7.1176 |

Between those rows, the 1.0×10¹⁷ electrons per cm³ of a net doping of 10¹⁷ have this σ/τ, in the same unit:

```
    0.007260    -0.001635     0.002898
   -0.001635     0.027461    -0.005376
    0.002898    -0.005376     0.013872
```

Dividing by ne²/mₑ = 0.2818, also in that unit, gives 1/m in 1/mₑ:

```
    0.02576    -0.00580     0.01028
   -0.00580     0.09745    -0.01908
    0.01028    -0.01908     0.04923
```

Its principal masses are 9.5 along (−0.11, 0.93, −0.34), 22 along [0 0 1] and over 30 along (0.93, −0.02, −0.36). The conductivity mass of grains side by side is their harmonic mean, 17.4 mₑ. The Fermi level lies 0.242 eV from the edge, inside the gap, where one parabolic band of free electrons would hold 2.15×10¹⁵ per cm³. The density-of-states mass is therefore (1.00×10¹⁷/2.15×10¹⁵)^(2/3) = 12.9 mₑ.

With four different tenths of the k-points left out of the fit, though never the two at the edges, the conductivity mass is 17.38, 17.41, 17.49 and 17.33. Its largest change, 0.097 mₑ, is taken as the error from the sampling. BoltzTraP2's four fits and sums, for both carriers, took 35 s on 4 CPUs (AMD EPYC).

Hotter carriers reach further from the edge, where a band is no longer a parabola and other valleys begin:

| Carriers | T (K) | Lightest | Middle | Heaviest | Conductivity mass | Density-of-states mass |
| --- | --- | --- | --- | --- | --- | --- |
| holes | 300 | over 30 | over 30 | over 30 | over 30 | 19.1 |
| holes | 600 | over 30 | over 30 | over 30 | over 30 | 13.6 |
| holes | 900 | over 30 | over 30 | over 30 | over 30 | 11.2 |
| electrons | 300 | 9.52 | 22.0 | over 30 | 17.4 | 12.9 |
| electrons | 600 | 14.9 | over 30 | over 30 | 27.9 | 10.6 |
| electrons | 900 | 22.4 | over 30 | over 30 | over 30 | 9.53 |

### The undoped crystal

A band holds carriers as N = 2(m kT/2πħ²)^(3/2) levels at its edge would, with m the density-of-states mass above. Heat then excites nᵢ = √(N_c N_v) exp(−E_g/2kT) of each kind. The gap is 2.513 + 2.210 = 4.723 eV, with the correction from the dielectric-dependent hybrid of r²SCAN, and is kept at its value for atoms at rest. Hybrids differ in how much exact exchange they mix in, and so in the gap. In the calculation of this polymorph's optics, HSE06 widens it by 3.647 − 2.520 = 1.127 eV. That would multiply nᵢ at 300 K by exp((2.210 − 1.127) eV/2kT), which is about 1.2×10⁹, and shows how uncertain nᵢ is.

| T (K) | N_c (per cm³) | N_v (per cm³) | E_g/2kT | nᵢ (per cm³) | Fermi level above the valence top (eV) |
| --- | --- | --- | --- | --- | --- |
| 300 | 1.17×10²¹ | 2.09×10²¹ | 91.34 | 3.36×10⁻¹⁹ | 2.369 |
| 600 | 2.45×10²¹ | 3.57×10²¹ | 45.67 | 43.4 | 2.371 |
| 900 | 3.84×10²¹ | 4.88×10²¹ | 30.45 | 2.59×10⁸ | 2.371 |

### Limits

A mass's error bar is its largest change when a tenth of the k-points is left out of the fit. That covers the sampling alone, and not the functional or the model. No Boltzmann mobility is given for holes. The holes' conductivity mass is over 3 electron masses, so they would go only about an atomic spacing between collisions, and band transport doesn't describe them. No Boltzmann mobility is given for electrons. The electrons' conductivity mass is over 3 electron masses, so they would go only about an atomic spacing between collisions, and band transport doesn't describe them. Whether the crystal can be doped is a question for its defects.

## Thermoelectric transport in La2Cr5O18 (S5)

The bands are VASP's, in r²SCAN, with a Hubbard U where the polymorph has one.

The values are those of state S5, which stands for the polymorph. The bands, and any rates of scattering, are those of the calculation of the carriers.

### From the bands alone

The Seebeck coefficient S is the mean entropy that a carrier takes with it, over its charge. It depends on how the time between collisions changes with energy, and not on its size, so with few carriers, all of one kind, the bands nearly settle it. Rigid bands are filled to each doping. Two simple models show how much it hangs on the scattering: one time for all carriers, and a rate in proportion to the density of states, as sound waves give. σ/τ is the conductivity for each second of that one time. A mean S is tr(σS)/tr σ, in which each direction counts by its conductivity, so off-diagonal terms can put it outside the three entries shown. The second model's rate can turn the sign of S, which is that model's doing and no prediction. Where heat excites about as many carriers as the doping gives, electrons and holes cancel in S, which then hangs on the gap and on the ratio of their times.

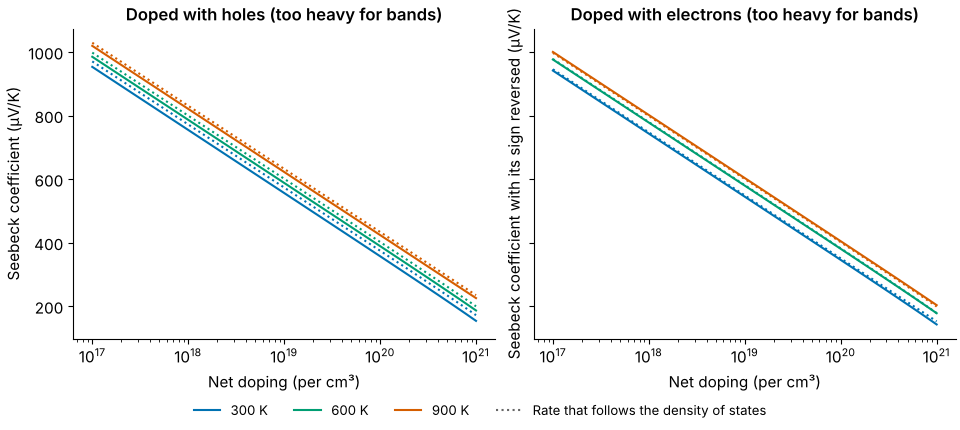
The Seebeck coefficient of La2Cr5O18 (S5) from its bands alone, for grains side by side. Solid lines give every carrier the same time between collisions, and dotted ones a rate of scattering in proportion to the density of states. Where the carriers are too heavy for bands, the values are only formal.

With holes, which are too heavy for band transport, so that these are formal values, BoltzTraP2's sums give the following, with S in μV/K:

| T (K) | Net doping per cm³ | Fermi level into the band (eV) | S xx | S yy | S zz | Mean S | Mean S in the second model | σ/τ (S/(m s)) |
| --- | --- | --- | --- | --- | --- | --- | --- | --- |
| 300 | 10¹⁷ | −0.257 | +976 | +947 | +960 | +953 | +970 | 4.59×10¹³ |
| 300 | 3×10¹⁷ | −0.229 | +881 | +852 | +866 | +858 | +876 | 1.38×10¹⁴ |
| 300 | 10¹⁸ | −0.198 | +778 | +748 | +762 | +755 | +772 | 4.59×10¹⁴ |
| 300 | 3×10¹⁸ | −0.169 | +683 | +653 | +667 | +660 | +677 | 1.38×10¹⁵ |
| 300 | 10¹⁹ | −0.138 | +579 | +550 | +563 | +556 | +573 | 4.58×10¹⁵ |
| 300 | 3×10¹⁹ | −0.110 | +484 | +455 | +468 | +461 | +479 | 1.37×10¹⁶ |
| 300 | 10²⁰ | −0.078 | +380 | +351 | +364 | +357 | +375 | 4.52×10¹⁶ |
| 300 | 3×10²⁰ | −0.048 | +283 | +255 | +267 | +261 | +279 | 1.31×10¹⁷ |
| 300 | 10²¹ | −0.012 | +172 | +148 | +157 | +154 | +172 | 3.94×10¹⁷ |
| 600 | 10¹⁷ | −0.542 | +997 | +990 | +982 | +985 | +998 | 2.71×10¹³ |
| 600 | 3×10¹⁷ | −0.485 | +903 | +895 | +887 | +890 | +903 | 8.14×10¹³ |
| 600 | 10¹⁸ | −0.423 | +799 | +792 | +784 | +787 | +800 | 2.71×10¹⁴ |
| 600 | 3×10¹⁸ | −0.366 | +704 | +697 | +689 | +692 | +705 | 8.13×10¹⁴ |
| 600 | 10¹⁹ | −0.304 | +600 | +593 | +585 | +588 | +601 | 2.71×10¹⁵ |
| 600 | 3×10¹⁹ | −0.247 | +506 | +499 | +490 | +493 | +506 | 8.11×10¹⁵ |
| 600 | 10²⁰ | −0.184 | +402 | +395 | +386 | +389 | +402 | 2.68×10¹⁶ |
| 600 | 3×10²⁰ | −0.126 | +306 | +300 | +290 | +294 | +307 | 7.86×10¹⁶ |
| 600 | 10²¹ | −0.057 | +199 | +194 | +182 | +187 | +200 | 2.41×10¹⁷ |
| 900 | 10¹⁷ | −0.837 | +1038 | +1032 | +1007 | +1019 | +1029 | 1.96×10¹³ |
| 900 | 3×10¹⁷ | −0.752 | +943 | +937 | +912 | +925 | +934 | 5.89×10¹³ |
| 900 | 10¹⁸ | −0.659 | +840 | +834 | +809 | +821 | +831 | 1.96×10¹⁴ |
| 900 | 3×10¹⁸ | −0.573 | +745 | +739 | +714 | +726 | +736 | 5.89×10¹⁴ |
| 900 | 10¹⁹ | −0.480 | +641 | +635 | +610 | +622 | +632 | 1.96×10¹⁵ |
| 900 | 3×10¹⁹ | −0.395 | +547 | +541 | +515 | +528 | +538 | 5.88×10¹⁵ |
| 900 | 10²⁰ | −0.301 | +443 | +437 | +412 | +424 | +434 | 1.95×10¹⁶ |
| 900 | 3×10²⁰ | −0.213 | +348 | +342 | +316 | +329 | +339 | 5.74×10¹⁶ |
| 900 | 10²¹ | −0.113 | +246 | +240 | +211 | +225 | +235 | 1.79×10¹⁷ |

With four different tenths of the k-points left out of the fit, the mean S at 300 K and 10¹⁹ holes per cm³ is +556.5, +556.1, +555.9 and +556.1.

With electrons, which are too heavy for band transport, so that these are formal values, BoltzTraP2's sums give the following, with S in μV/K:

| T (K) | Net doping per cm³ | Fermi level into the band (eV) | S xx | S yy | S zz | Mean S | Mean S in the second model | σ/τ (S/(m s)) |
| --- | --- | --- | --- | --- | --- | --- | --- | --- |
| 300 | 10¹⁷ | −0.242 | −925 | −956 | −927 | −941 | −946 | 1.62×10¹⁴ |
| 300 | 3×10¹⁷ | −0.214 | −830 | −862 | −833 | −847 | −851 | 4.86×10¹⁴ |
| 300 | 10¹⁸ | −0.183 | −726 | −758 | −729 | −743 | −747 | 1.62×10¹⁵ |
| 300 | 3×10¹⁸ | −0.154 | −632 | −663 | −634 | −648 | −652 | 4.86×10¹⁵ |
| 300 | 10¹⁹ | −0.123 | −528 | −559 | −530 | −545 | −549 | 1.62×10¹⁶ |
| 300 | 3×10¹⁹ | −0.094 | −433 | −465 | −435 | −450 | −454 | 4.84×10¹⁶ |
| 300 | 10²⁰ | −0.062 | −329 | −361 | −331 | −346 | −351 | 1.60×10¹⁷ |
| 300 | 3×10²⁰ | −0.032 | −234 | −265 | −234 | −250 | −256 | 4.66×10¹⁷ |
| 300 | 10²¹ | +0.007 | −131 | −158 | −122 | −143 | −152 | 1.40×10¹⁸ |
| 600 | 10¹⁷ | −0.523 | −989 | −979 | −967 | −976 | −978 | 1.01×10¹⁴ |
| 600 | 3×10¹⁷ | −0.466 | −894 | −885 | −872 | −882 | −883 | 3.03×10¹⁴ |
| 600 | 10¹⁸ | −0.403 | −790 | −781 | −769 | −778 | −779 | 1.01×10¹⁵ |
| 600 | 3×10¹⁸ | −0.347 | −696 | −686 | −674 | −683 | −685 | 3.03×10¹⁵ |
| 600 | 10¹⁹ | −0.284 | −592 | −582 | −570 | −579 | −581 | 1.01×10¹⁶ |
| 600 | 3×10¹⁹ | −0.227 | −497 | −488 | −475 | −485 | −486 | 3.02×10¹⁶ |
| 600 | 10²⁰ | −0.164 | −394 | −383 | −371 | −381 | −382 | 9.99×10¹⁶ |
| 600 | 3×10²⁰ | −0.106 | −300 | −287 | −276 | −285 | −286 | 2.93×10¹⁷ |
| 600 | 10²¹ | −0.036 | −198 | −178 | −170 | −178 | −178 | 8.94×10¹⁷ |
| 900 | 10¹⁷ | −0.819 | −1025 | −996 | −997 | −1000 | −997 | 6.82×10¹³ |
| 900 | 3×10¹⁷ | −0.733 | −931 | −902 | −903 | −905 | −903 | 2.04×10¹⁴ |
| 900 | 10¹⁸ | −0.640 | −827 | −798 | −799 | −802 | −799 | 6.82×10¹⁴ |
| 900 | 3×10¹⁸ | −0.555 | −732 | −703 | −704 | −707 | −704 | 2.04×10¹⁵ |
| 900 | 10¹⁹ | −0.461 | −629 | −599 | −601 | −603 | −600 | 6.81×10¹⁵ |
| 900 | 3×10¹⁹ | −0.376 | −534 | −505 | −506 | −509 | −506 | 2.04×10¹⁶ |
| 900 | 10²⁰ | −0.282 | −430 | −400 | −402 | −405 | −401 | 6.74×10¹⁶ |
| 900 | 3×10²⁰ | −0.195 | −336 | −305 | −307 | −309 | −306 | 1.98×10¹⁷ |
| 900 | 10²¹ | −0.095 | −233 | −197 | −202 | −203 | −199 | 6.12×10¹⁷ |

With four different tenths of the k-points left out of the fit, the mean S at 300 K and 10¹⁹ electrons per cm³ is −544.6, −545.0, −543.9 and −544.4.

### Limits

The error bar on a Seebeck coefficient from the bands alone is its largest change when a tenth of the k-points is left out of the fit. That covers the sampling alone, and not the functional or the model. No power factor is given for holes. The holes' conductivity mass is over 3 electron masses, so they would go only about an atomic spacing between collisions, and band transport doesn't describe them. No power factor is given for electrons. The electrons' conductivity mass is over 3 electron masses, so they would go only about an atomic spacing between collisions, and band transport doesn't describe them. The holes are so heavy that they may hop, and the Seebeck coefficient of a band then doesn't apply. The electrons are so heavy that they may hop, and the Seebeck coefficient of a band then doesn't apply. The bands are taken as rigid, and as they are at 0 K. Whether the crystal can be doped so far, or survives these temperatures, isn't decided here.
